# Simulated properties of PtPb3Cl10, polymorph S39

The nominal charges in PtPb3Cl10 are Pt +4, Pb +2 and Cl -1. A structure search gave the polymorphs and their orderings their names. “The learned potential” is the interatomic potential of that search. These logs supplement a report on the compound, whose other calculations supply the inputs that aren't derived here.

S39, an ordered state, as relaxed in r²SCAN+rVV10 with no U, in fractional coordinates:
P-1; a 9.200, b 11.543, c 14.945, α 72.8, β 75.1, γ 85.4
Pt 2i 0.868 0.119 0.761
Pt 2i 0.378 0.627 0.741
Pb 1b 0.000 0.000 0.500
Pb 2i 0.244 0.733 0.996
Pb 2i 0.075 0.494 0.350
Pb 2i 0.327 0.246 0.852
Pb 2i 0.159 0.265 0.161
Pb 1h 0.500 0.500 0.500
Pb 2i 0.577 0.997 0.338
Cl 2i 0.744 0.989 0.713
Cl 2i 0.368 0.547 0.905
Cl 2i 0.613 0.296 0.423
Cl 2i 0.648 0.155 0.869
Cl 2i 0.823 0.497 0.240
Cl 2i 0.922 0.956 0.884
Cl 2i 0.212 0.781 0.775
Cl 2i 0.420 0.252 0.281
Cl 2i 0.914 0.916 0.347
Cl 2i 0.026 0.247 0.383
Cl 2i 0.230 0.510 0.139
Cl 2i 0.311 0.006 0.868
Cl 2i 0.817 0.556 0.480
Cl 2i 0.054 0.333 0.995
Cl 2i 0.421 0.238 0.031
Cl 2i 0.995 0.248 0.808
Cl 2i 0.187 0.722 0.364
Cl 2i 0.544 0.473 0.708
Cl 2i 0.579 0.751 0.348
Cl 2i 0.319 0.007 0.495
Pt has 6 Cl at 2.32–2.33 Å; Pb has 6 to 8 Cl at 2.72–3.42 Å (uncounted ones from 3.27).
By those neighbours, no two Pt share an anion; the Pb polyhedra share corners and edges with one another and form a three-dimensional network. All the bonds between cations and anions together form a three-dimensional network.

A calculation below may use another cell or other axes, or relax the structure again.

## Thermal expansion and heat capacity of polymorph S39

The phonons here are calculated in the learned interatomic potential that was used for the structure search.

A harmonic crystal doesn't expand. A real one does because its frequencies change with strain, so that straining it can lower the phonons' free energy at the cost of some elastic energy. Two routes are taken. The first expands to first order about the static structure, which gives every direction. The second finds the least of the free energy over several volumes, which also gives the bulk modulus against temperature, but it keeps the static shape of the cell at each volume. Neither includes the change of frequency that the phonons' own amplitudes bring.

### Polymorph S39

The structure (P-1, 56 atoms) was taken from DFT and relaxed again in the learned potential, since phonons need a structure at rest in the forces that are used. Its volume went from 26.163 to 25.749 Å³ per atom, a change of −1.6%, and the furthest that an atom moved within the cell was 0.110 Å. The conventional cell is then a = 9.140, b = 11.441 and c = 14.885 Å, with α = 73.3°, β = 75.3° and γ = 85.7°.

The force constants come from moving each of the 56 atoms of the primitive cell by ±0.02 Å along three axes, in a supercell of 280 atoms whose shortest repeat is 19.8 Å. On a mesh of 8×6×6 wave vectors, which avoids Γ, the frequencies reach 11.01 THz and average 4.44 THz. As interpolated, the lowest is imaginary, at 0.14i THz, and the 0.06% of the modes that are imaginary or under 0.1 THz are left out of every sum.

The softest interpolated modes were calculated again in supercells that hold their wave vectors, which are given in the conventional cell's reciprocal axes.

| q | Atoms in the supercell | Lowest mode as interpolated (THz) | Calculated directly (THz) |
| --- | --- | --- | --- |
| (−3/7, −1/7, −2/7) | 392 | 0.15i | 0.30 |
| (3/8, 1/8, 1/4) | 448 | 0.16i | 0.31 |

The mesh's modes are spread as follows, per atom of the crystal. Each mode is divided among the elements by their shares of its kinetic energy.

| Frequency (THz) | All | Cl | Pt | Pb |
| --- | --- | --- | --- | --- |
| 0.00 to 0.37 | 0.0200 | 0.0030 | 0.0013 | 0.0156 |
| 0.37 to 0.73 | 0.0797 | 0.0154 | 0.0066 | 0.0578 |
| 0.73 to 1.10 | 0.1796 | 0.0342 | 0.0127 | 0.1327 |
| 1.10 to 1.47 | 0.1944 | 0.0617 | 0.0222 | 0.1105 |
| 1.47 to 1.84 | 0.2035 | 0.0800 | 0.0272 | 0.0963 |
| 1.84 to 2.20 | 0.1822 | 0.0778 | 0.0167 | 0.0877 |
| 2.20 to 2.57 | 0.1891 | 0.1209 | 0.0152 | 0.0529 |
| 2.57 to 2.94 | 0.1755 | 0.1381 | 0.0069 | 0.0304 |
| 2.94 to 3.30 | 0.1219 | 0.1046 | 0.0017 | 0.0156 |
| 3.30 to 3.67 | 0.1039 | 0.0908 | 0.0014 | 0.0117 |
| 3.67 to 4.04 | 0.0562 | 0.0518 | 0.0007 | 0.0037 |
| 4.04 to 4.41 | 0.1221 | 0.1153 | 0.0029 | 0.0039 |
| 4.41 to 4.77 | 0.1704 | 0.1618 | 0.0042 | 0.0044 |
| 4.77 to 5.14 | 0.1277 | 0.1211 | 0.0031 | 0.0035 |
| 5.14 to 5.51 | 0.1691 | 0.1582 | 0.0077 | 0.0032 |
| 5.51 to 5.87 | 0.1621 | 0.1467 | 0.0123 | 0.0031 |
| 5.87 to 6.24 | 0.1250 | 0.1134 | 0.0094 | 0.0022 |
| 6.24 to 6.61 | 0.0831 | 0.0775 | 0.0039 | 0.0017 |
| 6.61 to 6.98 | 0.0655 | 0.0619 | 0.0009 | 0.0026 |
| 6.98 to 7.34 | 0.0393 | 0.0370 | 0.0003 | 0.0020 |
| 9.91 to 10.28 | 0.1706 | 0.1536 | 0.0169 | 0.0001 |
| 10.28 to 10.65 | 0.1437 | 0.1172 | 0.0263 | 0.0002 |
| 10.65 to 11.01 | 0.1142 | 0.1006 | 0.0135 | 0.0001 |

#### Heat capacity and entropy

With x = hν/kT, a mode adds k·x²eˣ/(eˣ − 1)² to the heat capacity, k[x/(eˣ − 1) − ln(1 − e⁻ˣ)] to the entropy, and hν/2 + kT ln(1 − e⁻ˣ) to the free energy. These are averaged over the mesh, and given per atom. The mean square frequency is 28.72 THz², which corresponds to a Debye temperature of (h/k)·√(5⟨ν²⟩/3) = 332 K.

| T (K) | Free energy (meV) | Energy (meV) | Entropy (k) | Cv (k) | Cv (J/(g K)) |
| --- | --- | --- | --- | --- | --- |
| 0 | 27.52 | 27.52 | 0.0000 | 0.0000 | 0.0000 |
| 30 | 27.10 | 28.31 | 0.4679 | 0.7442 | 0.0740 |
| 40 | 26.58 | 29.07 | 0.7204 | 1.0195 | 0.1013 |
| 50 | 25.85 | 30.05 | 0.9747 | 1.2634 | 0.1256 |
| 75 | 23.09 | 33.32 | 1.5834 | 1.7422 | 0.1732 |
| 100 | 19.07 | 37.45 | 2.1326 | 2.0709 | 0.2058 |
| 125 | 13.94 | 42.17 | 2.6206 | 2.2981 | 0.2284 |
| 150 | 7.82 | 47.31 | 3.0545 | 2.4576 | 0.2443 |
| 200 | −6.98 | 58.36 | 3.7915 | 2.6550 | 0.2639 |
| 250 | −24.66 | 70.06 | 4.3969 | 2.7644 | 0.2748 |
| 300 | −44.74 | 82.12 | 4.9071 | 2.8299 | 0.2813 |
| 350 | −66.85 | 94.41 | 5.3467 | 2.8718 | 0.2854 |
| 400 | −90.73 | 106.85 | 5.7322 | 2.9000 | 0.2882 |
| 450 | −116.18 | 119.39 | 6.0749 | 2.9198 | 0.2902 |
| 500 | −143.03 | 132.00 | 6.3834 | 2.9342 | 0.2916 |
| 600 | −200.42 | 157.38 | 6.9202 | 2.9534 | 0.2935 |
| 700 | −262.07 | 182.88 | 7.3764 | 2.9651 | 0.2947 |
| 800 | −327.38 | 208.47 | 7.7728 | 2.9728 | 0.2955 |
| 900 | −395.90 | 234.11 | 8.1233 | 2.9781 | 0.2960 |
| 1000 | −467.28 | 259.79 | 8.4373 | 2.9819 | 0.2964 |

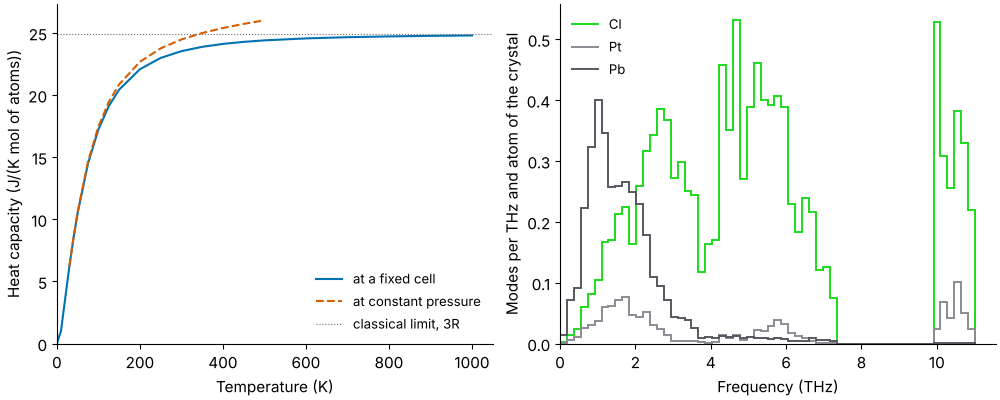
The lattice's heat capacity in S39 (left), and the density of the phonons from which it comes, divided among the elements by their shares of each mode's kinetic energy (right). The curve at constant pressure ends before the strain from warming passes 1.7% in the mean or 3% in one direction.

#### Stiffness

The cell was strained by ±0.6% in each of the six Voigt directions, with shears as engineering strains, and its atoms were relaxed each time. x, y and z are the Cartesian axes in which the conventional cell's unit vectors are a = (1.000, 0.000, 0.000), b = (0.076, 0.997, 0.000), c = (0.253, 0.270, 0.929). Stresses are in GPa, and positive in tension.

| Strain | xx | yy | zz | yz | xz | xy | Energy (meV/atom) | Largest shift (Å) |
| --- | --- | --- | --- | --- | --- | --- | --- | --- |
| +xx | 0.291 | 0.113 | 0.104 | 0.017 | −0.006 | 0.018 | 0.144 | 0.018 |
| −xx | −0.316 | −0.119 | −0.108 | −0.017 | 0.006 | −0.020 | 0.152 | 0.019 |
| +yy | 0.113 | 0.288 | 0.125 | −0.027 | 0.009 | 0.027 | 0.140 | 0.025 |
| −yy | −0.119 | −0.301 | −0.133 | 0.031 | −0.009 | −0.030 | 0.146 | 0.025 |
| +zz | 0.103 | 0.124 | 0.261 | 0.043 | −0.011 | 0.005 | 0.127 | 0.024 |
| −zz | −0.108 | −0.133 | −0.273 | −0.045 | 0.011 | −0.006 | 0.130 | 0.023 |
| +yz | 0.016 | −0.030 | 0.043 | 0.081 | −0.007 | −0.003 | 0.041 | 0.012 |
| −yz | −0.018 | 0.028 | −0.045 | −0.080 | 0.007 | 0.003 | 0.040 | 0.012 |
| +xz | −0.008 | 0.008 | −0.011 | −0.007 | 0.059 | 0.010 | 0.030 | 0.015 |
| −xz | 0.005 | −0.010 | 0.011 | 0.007 | −0.060 | −0.010 | 0.030 | 0.014 |
| +xy | 0.018 | 0.027 | 0.005 | −0.003 | 0.009 | 0.065 | 0.033 | 0.008 |
| −xy | −0.020 | −0.029 | −0.005 | 0.003 | −0.010 | −0.066 | 0.032 | 0.008 |

Each column of the stiffness is the difference between two such stresses over 0.012. So C₁₁ = (0.291 − (−0.316))/0.012 = 50.6 GPa. Making the matrix symmetric and giving it the relaxed structure's symmetry changes no entry by more than 0.1 GPa.

| C (GPa) | xx | yy | zz | yz | xz | xy |
| --- | --- | --- | --- | --- | --- | --- |
| xx | 50.6 | 19.4 | 17.6 | 2.8 | −1.1 | 3.2 |
| yy | 19.4 | 49.1 | 21.5 | −4.9 | 1.5 | 4.7 |
| zz | 17.6 | 21.5 | 44.5 | 7.4 | −1.8 | 0.9 |
| yz | 2.8 | −4.9 | 7.4 | 13.4 | −1.2 | −0.5 |
| xz | −1.1 | 1.5 | −1.8 | −1.2 | 9.9 | 1.6 |
| xy | 3.2 | 4.7 | 0.9 | −0.5 | 1.6 | 10.8 |

Its least eigenvalue is 8.3 GPa, so it resists every strain. Its inverse is the compliance S, and one over the sum of S's upper left nine entries is the static bulk modulus under even pressure, 27.7 GPa.

#### Grüneisen parameters

The force constants were calculated again in each of the twelve strained cells. A mode with eigenvector e and angular frequency ω then has γᵢ = −⟨e|∂D/∂εᵢ|e⟩/(2ω²) = −∂ln ω/∂εᵢ, where D is the dynamical matrix, and its volume parameter is the mean of γ along x, y and z. The optical modes at Γ are these. Modes within 0.005 THz share their mean. No separate long-range electric term is added to the phonons, so the splitting of longitudinal from transverse optical modes is missing at Γ and rough near it.

| Mode | THz | Mostly | γ xx | γ yy | γ zz | γ volume |
| --- | --- | --- | --- | --- | --- | --- |
| 4 | 0.44 | Pb 90% | 7.59 | 19.26 | 15.36 | 14.07 |
| 5 | 0.67 | Pb 80% | 2.73 | 3.50 | −2.89 | 1.11 |
| 6 | 0.76 | Pb 80% | 3.98 | 0.87 | 1.68 | 2.18 |
| 7 | 0.78 | Pb 86% | 2.64 | 2.31 | 3.17 | 2.71 |
| 8 | 0.80 | Pb 49% | 0.84 | 1.01 | −0.26 | 0.53 |
| 9 | 0.83 | Pb 89% | 5.31 | 1.73 | 0.98 | 2.68 |
| 10 | 0.86 | Pb 59% | 1.23 | 2.75 | 1.46 | 1.81 |
| 11 | 0.91 | Pb 83% | 0.20 | 2.81 | −1.87 | 0.38 |
| 12 | 0.94 | Pb 67% | 0.79 | 0.51 | 1.25 | 0.85 |
| 13 | 0.96 | Pb 62% | 0.75 | 1.95 | −2.26 | 0.15 |
| 14 | 1.02 | Pb 74% | 1.43 | 1.98 | 0.78 | 1.40 |
| 15 | 1.02 | Pb 60% | 1.43 | 1.98 | 0.78 | 1.40 |
| 16 | 1.08 | Pb 81% | 2.27 | 3.17 | 2.47 | 2.64 |
| 17 | 1.11 | Pb 49% | 3.06 | 3.08 | −0.41 | 1.91 |
| 18 | 1.16 | Pb 70% | 4.71 | 2.05 | 0.26 | 2.34 |
| 19 | 1.21 | Pb 75% | 4.33 | 2.52 | −1.39 | 1.82 |
| 20 | 1.25 | Pb 70% | 3.23 | 2.06 | 0.51 | 1.94 |
| 21 | 1.26 | Pb 59% | 3.26 | 2.93 | 2.47 | 2.89 |
| 22 | 1.30 | Pb 55% | 3.67 | 1.34 | 1.02 | 2.01 |
| 23 | 1.31 | Pb 50% | 4.38 | 1.76 | 0.88 | 2.34 |
| 24 | 1.36 | Pb 70% | 3.09 | 1.41 | 2.69 | 2.40 |
| 25 | 1.38 | Pb 57% | 0.96 | 2.60 | −2.66 | 0.30 |
| 26 | 1.38 | Pb 68% | 2.57 | 3.21 | 1.19 | 2.32 |
| 27 | 1.39 | Cl 43% | 1.60 | 1.77 | 1.12 | 1.50 |
| 28 | 1.50 | Cl 56% | 2.73 | 1.64 | 1.21 | 1.86 |
| 29 | 1.52 | Cl 50% | 3.61 | 1.59 | 0.89 | 2.03 |
| 30 | 1.58 | Cl 59% | 1.63 | 2.04 | 1.01 | 1.56 |
| 31 | 1.59 | Pb 49% | 1.63 | 2.04 | 1.01 | 1.56 |
| 32 | 1.62 | Cl 50% | 1.69 | 1.83 | 1.08 | 1.53 |
| 33 | 1.68 | Pb 58% | 1.02 | 1.31 | 1.34 | 1.22 |
| 34 | 1.73 | Pb 53% | 1.68 | 1.11 | 0.82 | 1.20 |
| 35 | 1.74 | Pb 67% | 1.43 | 1.49 | 1.96 | 1.63 |
| 36 | 1.77 | Pb 50% | 2.55 | 2.08 | 1.93 | 2.18 |
| 37 | 1.79 | Pb 57% | 2.32 | 1.12 | 0.93 | 1.46 |
| 38 | 1.80 | Pb 62% | 1.06 | 2.24 | 1.04 | 1.45 |
| 39 | 1.83 | Pb 54% | 2.36 | 1.41 | 1.16 | 1.64 |
| 40 | 1.87 | Cl 42% | 1.72 | 1.77 | 1.22 | 1.57 |
| 41 | 1.88 | Pb 74% | 1.41 | 1.77 | 1.93 | 1.70 |
| 42 | 1.95 | Pb 52% | 1.31 | 1.09 | 1.27 | 1.22 |
| 43 | 1.99 | Pb 57% | 1.61 | 1.42 | 1.10 | 1.38 |
| 44 | 2.03 | Pb 58% | 2.44 | 1.42 | 1.20 | 1.69 |
| 45 | 2.08 | Cl 63% | 1.13 | 1.62 | 0.66 | 1.14 |
| 46 | 2.11 | Pb 47% | 2.86 | 2.00 | 0.71 | 1.85 |
| 47 | 2.14 | Pb 49% | 1.56 | 2.07 | 1.75 | 1.79 |
| 48 | 2.17 | Cl 68% | 2.64 | 1.58 | 1.13 | 1.78 |
| 49 | 2.19 | Pb 78% | 3.37 | 0.44 | 1.15 | 1.65 |
| 50 | 2.20 | Cl 71% | 0.95 | 1.23 | 2.28 | 1.48 |
| 51 | 2.23 | Cl 56% | 1.30 | 0.79 | 1.29 | 1.12 |
| 52 | 2.27 | Pb 48% | 2.80 | 1.67 | 1.44 | 1.97 |
| 53 | 2.32 | Cl 54% | 1.80 | 2.03 | 1.72 | 1.85 |
| 54 | 2.39 | Cl 69% | 1.50 | 1.60 | 1.23 | 1.44 |
| 55 | 2.39 | Cl 42% | 1.50 | 1.60 | 1.23 | 1.44 |
| 56 | 2.44 | Cl 61% | 1.17 | 1.54 | 1.26 | 1.32 |
| 57 | 2.47 | Cl 80% | 0.88 | 1.90 | 0.99 | 1.26 |
| 58 | 2.49 | Cl 68% | 1.74 | 2.09 | 3.74 | 2.52 |
| 59 | 2.49 | Cl 81% | 2.41 | 1.28 | 1.50 | 1.73 |
| 60 | 2.55 | Cl 63% | 2.02 | 1.85 | 2.16 | 2.01 |
| 61 | 2.57 | Cl 78% | 2.51 | 1.26 | 1.48 | 1.75 |
| 62 | 2.62 | Cl 86% | 2.03 | 1.55 | 0.96 | 1.51 |
| 63 | 2.65 | Cl 87% | 3.05 | 1.46 | 0.59 | 1.70 |
| 64 | 2.66 | Cl 85% | 2.83 | 1.56 | 1.60 | 2.00 |
| 65 | 2.72 | Cl 85% | 1.73 | 2.05 | 1.79 | 1.86 |
| 66 | 2.84 | Cl 86% | 2.60 | 2.01 | 0.92 | 1.84 |
| 67 | 2.87 | Cl 76% | 2.23 | 2.19 | 2.10 | 2.17 |
| 68 | 2.94 | Cl 92% | 1.90 | 1.85 | 2.08 | 1.95 |
| 69 | 2.94 | Cl 76% | 1.90 | 1.85 | 2.08 | 1.95 |
| 70 | 2.99 | Cl 91% | 1.90 | 1.95 | 2.57 | 2.14 |
| 71 | 3.01 | Cl 89% | 1.92 | 1.97 | 1.62 | 1.84 |
| 72 | 3.06 | Cl 89% | 1.11 | 2.70 | 2.15 | 1.99 |
| 73 | 3.12 | Cl 84% | 1.95 | 1.09 | 1.70 | 1.58 |
| 74 | 3.22 | Cl 86% | 1.29 | 1.68 | 2.12 | 1.69 |
| 75 | 3.23 | Cl 83% | 2.44 | 1.70 | 1.96 | 2.03 |
| 76 | 3.27 | Cl 87% | 1.58 | 1.43 | 2.87 | 1.96 |
| 77 | 3.31 | Cl 90% | 1.53 | 1.37 | 3.03 | 1.98 |
| 78 | 3.43 | Cl 86% | 0.99 | 1.65 | 3.47 | 2.04 |
| 79 | 3.45 | Cl 77% | 2.26 | 2.07 | 2.07 | 2.14 |
| 80 | 3.54 | Cl 89% | 1.29 | 1.88 | 2.83 | 2.00 |
| 81 | 3.62 | Cl 88% | 1.44 | 1.61 | 2.97 | 2.00 |
| 82 | 3.77 | Cl 92% | 1.23 | 0.49 | 2.62 | 1.45 |
| 83 | 3.79 | Cl 89% | 1.12 | 2.14 | 1.66 | 1.64 |
| 84 | 3.91 | Cl 90% | 1.41 | 2.16 | 1.76 | 1.77 |
| 85 | 4.01 | Cl 94% | 1.02 | 0.96 | 1.86 | 1.28 |
| 86 | 4.09 | Cl 95% | 1.13 | 0.51 | 1.36 | 1.00 |
| 87 | 4.13 | Cl 93% | 1.38 | −0.07 | 1.64 | 0.98 |
| 88 | 4.21 | Cl 93% | 0.93 | 0.04 | 1.77 | 0.91 |
| 89 | 4.25 | Cl 96% | 0.79 | 0.95 | 0.86 | 0.87 |
| 90 | 4.29 | Cl 98% | 0.39 | 0.73 | 0.24 | 0.45 |
| 91 | 4.33 | Cl 93% | 0.57 | 0.64 | 0.62 | 0.61 |
| 92 | 4.39 | Cl 95% | 0.40 | 0.42 | 1.03 | 0.62 |
| 93 | 4.41 | Cl 98% | 0.75 | 1.26 | 0.39 | 0.80 |
| 94 | 4.42 | Cl 93% | 0.34 | 0.29 | 0.76 | 0.46 |
| 95 | 4.49 | Cl 92% | 1.16 | 1.76 | 2.15 | 1.69 |
| 96 | 4.57 | Cl 92% | 1.11 | 0.49 | 0.95 | 0.85 |
| 97 | 4.59 | Cl 97% | 0.88 | 0.51 | 0.48 | 0.62 |
| 98 | 4.63 | Cl 94% | 0.96 | 0.80 | 1.06 | 0.94 |
| 99 | 4.64 | Cl 98% | 0.80 | 0.41 | 0.44 | 0.55 |
| 100 | 4.69 | Cl 96% | 0.90 | 1.05 | 0.93 | 0.96 |
| 101 | 4.74 | Cl 93% | 0.98 | 0.85 | 1.06 | 0.96 |
| 102 | 4.86 | Cl 93% | 0.70 | 0.79 | 0.18 | 0.55 |
| 103 | 4.87 | Cl 93% | 0.77 | 0.82 | 0.47 | 0.69 |
| 104 | 4.95 | Cl 96% | 0.94 | 1.07 | 1.19 | 1.07 |
| 105 | 4.97 | Cl 96% | 1.06 | 0.73 | 0.94 | 0.91 |
| 106 | 4.98 | Cl 97% | 0.67 | 0.98 | 0.98 | 0.88 |
| 107 | 5.04 | Cl 96% | 0.72 | 0.65 | 1.01 | 0.80 |
| 108 | 5.06 | Cl 93% | 0.63 | 0.15 | 1.06 | 0.61 |
| 109 | 5.10 | Cl 92% | 0.47 | 0.67 | 1.09 | 0.74 |
| 110 | 5.22 | Cl 91% | 0.47 | 1.18 | 0.62 | 0.76 |
| 111 | 5.24 | Cl 91% | 0.41 | 0.40 | 0.96 | 0.59 |
| 112 | 5.24 | Cl 98% | 0.73 | 0.68 | 0.40 | 0.60 |
| 113 | 5.26 | Cl 94% | 0.85 | 1.15 | 0.87 | 0.96 |
| 114 | 5.32 | Cl 94% | 0.74 | 1.44 | 0.88 | 1.02 |
| 115 | 5.32 | Cl 93% | 0.74 | 1.44 | 0.88 | 1.02 |
| 116 | 5.43 | Cl 94% | 0.96 | 1.27 | 0.71 | 0.98 |
| 117 | 5.44 | Cl 96% | 0.58 | 1.12 | 0.77 | 0.82 |
| 118 | 5.46 | Cl 94% | 1.07 | 1.04 | 0.64 | 0.91 |
| 119 | 5.54 | Cl 86% | 0.67 | 0.42 | 0.14 | 0.41 |
| 120 | 5.56 | Cl 94% | 0.82 | 0.28 | 0.94 | 0.68 |
| 121 | 5.59 | Cl 96% | 0.67 | 1.31 | 0.81 | 0.93 |
| 122 | 5.61 | Cl 90% | 0.86 | 0.61 | 0.68 | 0.71 |
| 123 | 5.70 | Cl 90% | 0.84 | 0.53 | 0.74 | 0.70 |
| 124 | 5.71 | Cl 91% | 0.84 | 0.53 | 0.74 | 0.70 |
| 125 | 5.81 | Cl 91% | 0.80 | 0.43 | 0.81 | 0.68 |
| 126 | 5.81 | Cl 89% | 0.67 | 0.70 | 0.69 | 0.69 |
| 127 | 5.89 | Cl 89% | 0.56 | 1.08 | 0.67 | 0.77 |
| 128 | 5.91 | Cl 92% | 0.88 | 0.72 | 0.94 | 0.85 |
| 129 | 5.95 | Cl 90% | 0.91 | 0.64 | 0.55 | 0.70 |
| 130 | 5.97 | Cl 89% | 0.90 | 0.91 | 0.76 | 0.86 |
| 131 | 6.01 | Cl 91% | 1.02 | 1.06 | 0.66 | 0.92 |
| 132 | 6.05 | Cl 90% | 0.52 | 0.48 | 0.42 | 0.47 |
| 133 | 6.21 | Cl 90% | 0.79 | 1.13 | 0.53 | 0.81 |
| 134 | 6.23 | Cl 92% | 0.56 | 0.92 | 0.53 | 0.67 |
| 135 | 6.23 | Cl 93% | 0.86 | 0.72 | 0.60 | 0.73 |
| 136 | 6.32 | Cl 94% | 0.84 | 0.55 | 0.33 | 0.58 |
| 137 | 6.55 | Cl 94% | 0.66 | 0.88 | 0.50 | 0.68 |
| 138 | 6.56 | Cl 92% | 0.66 | 0.88 | 0.50 | 0.68 |
| 139 | 6.61 | Cl 96% | 1.62 | 0.81 | 0.61 | 1.01 |
| 140 | 6.71 | Cl 97% | 1.07 | 0.73 | 0.80 | 0.87 |
| 141 | 6.76 | Cl 93% | 0.46 | 0.92 | 0.08 | 0.49 |
| 142 | 7.05 | Cl 99% | 1.94 | 0.84 | 0.57 | 1.12 |
| 143 | 7.20 | Cl 95% | 1.13 | 0.04 | −0.03 | 0.38 |
| 144 | 7.23 | Cl 92% | 1.14 | −0.26 | 0.00 | 0.30 |
| 145 | 9.96 | Cl 94% | 0.31 | 0.47 | 0.12 | 0.30 |
| 146 | 9.97 | Cl 95% | 0.31 | 0.47 | 0.12 | 0.30 |
| 147 | 10.01 | Cl 95% | 0.23 | 0.38 | 0.24 | 0.28 |
| 148 | 10.02 | Cl 95% | 0.23 | 0.39 | 0.21 | 0.28 |
| 149 | 10.04 | Cl 92% | 0.23 | 0.38 | 0.18 | 0.26 |
| 150 | 10.05 | Cl 91% | 0.26 | 0.40 | 0.21 | 0.29 |
| 151 | 10.16 | Cl 77% | 0.23 | 0.55 | 0.23 | 0.34 |
| 152 | 10.17 | Cl 80% | 0.24 | 0.52 | 0.28 | 0.35 |
| 153 | 10.20 | Cl 86% | 0.45 | 0.61 | 0.32 | 0.46 |
| 154 | 10.21 | Cl 83% | 0.42 | 0.62 | 0.29 | 0.44 |
| 155 | 10.37 | Cl 97% | 0.60 | 0.65 | 0.35 | 0.54 |
| 156 | 10.37 | Cl 96% | 0.60 | 0.65 | 0.35 | 0.54 |
| 157 | 10.44 | Cl 73% | −0.04 | 0.25 | 0.15 | 0.12 |
| 158 | 10.51 | Cl 73% | 0.00 | 0.31 | 0.08 | 0.13 |
| 159 | 10.53 | Cl 73% | 0.09 | 0.29 | 0.61 | 0.33 |
| 160 | 10.60 | Cl 86% | 0.42 | 0.47 | 0.53 | 0.47 |
| 161 | 10.62 | Cl 90% | 0.52 | 0.57 | 0.40 | 0.49 |
| 162 | 10.66 | Cl 83% | 0.23 | 0.34 | 0.44 | 0.34 |
| 163 | 10.73 | Cl 86% | 0.66 | 0.76 | 0.64 | 0.69 |
| 164 | 10.76 | Cl 84% | 0.64 | 0.83 | 0.13 | 0.53 |
| 165 | 10.76 | Cl 86% | 0.63 | 0.91 | 0.35 | 0.63 |
| 166 | 10.79 | Cl 84% | 0.62 | 0.64 | 0.48 | 0.58 |
| 167 | 10.97 | Cl 89% | 0.78 | 1.04 | 0.34 | 0.72 |
| 168 | 11.01 | Cl 93% | 0.80 | 1.01 | 0.36 | 0.72 |

Over the whole mesh, with the branches numbered by frequency at each wave vector:

| Branch | Range (THz) | Mean γ | Its standard deviation | Heat capacity at 300 K (k) | Mostly |
| --- | --- | --- | --- | --- | --- |
| 1 | 0.14i to 0.44 | 26.30 | 27.96 | 0.903 | Pb 81% |
| 2 | 0.15 to 0.63 | 6.00 | 4.00 | 1.000 | Pb 73% |
| 3 | 0.27 to 0.69 | 3.92 | 2.64 | 0.999 | Pb 72% |
| 4 | 0.43 to 0.74 | 2.81 | 2.13 | 0.999 | Pb 72% |
| 5 | 0.52 to 0.81 | 1.77 | 0.93 | 0.999 | Pb 72% |
| 6 | 0.61 to 0.83 | 1.71 | 0.88 | 0.999 | Pb 73% |
| 7 | 0.67 to 0.86 | 1.62 | 0.79 | 0.999 | Pb 74% |
| 8 | 0.71 to 0.90 | 1.75 | 0.79 | 0.999 | Pb 72% |
| 9 | 0.80 to 0.93 | 1.61 | 0.90 | 0.998 | Pb 76% |
| 10 | 0.82 to 0.96 | 1.65 | 0.91 | 0.998 | Pb 76% |
| 11 | 0.87 to 0.99 | 1.46 | 0.86 | 0.998 | Pb 76% |
| 12 | 0.89 to 1.02 | 1.71 | 0.68 | 0.998 | Pb 76% |
| 13 | 0.93 to 1.04 | 1.77 | 0.68 | 0.998 | Pb 74% |
| 14 | 0.98 to 1.09 | 1.88 | 0.68 | 0.998 | Pb 72% |
| 15 | 1.01 to 1.12 | 1.72 | 0.77 | 0.998 | Pb 72% |
| 16 | 1.05 to 1.14 | 1.73 | 0.74 | 0.997 | Pb 71% |
| 17 | 1.09 to 1.17 | 1.69 | 0.55 | 0.997 | Pb 68% |
| 18 | 1.12 to 1.20 | 1.80 | 0.77 | 0.997 | Pb 62% |
| 19 | 1.14 to 1.24 | 1.84 | 0.61 | 0.997 | Pb 60% |
| 20 | 1.18 to 1.27 | 1.79 | 0.70 | 0.997 | Pb 57% |
| 21 | 1.22 to 1.29 | 1.71 | 0.70 | 0.997 | Pb 54% |
| 22 | 1.24 to 1.32 | 1.72 | 0.55 | 0.996 | Pb 55% |
| 23 | 1.26 to 1.36 | 1.80 | 0.54 | 0.996 | Pb 56% |
| 24 | 1.30 to 1.40 | 1.90 | 0.51 | 0.996 | Pb 55% |
| 25 | 1.34 to 1.44 | 1.81 | 0.41 | 0.996 | Pb 53% |
| 26 | 1.38 to 1.47 | 1.87 | 0.42 | 0.996 | Pb 50% |
| 27 | 1.42 to 1.51 | 1.74 | 0.42 | 0.995 | Pb 48% |
| 28 | 1.47 to 1.54 | 1.73 | 0.35 | 0.995 | Pb 46% |
| 29 | 1.49 to 1.58 | 1.80 | 0.35 | 0.995 | Pb 47% |
| 30 | 1.52 to 1.61 | 1.72 | 0.29 | 0.995 | Pb 48% |
| 31 | 1.55 to 1.63 | 1.68 | 0.30 | 0.995 | Pb 49% |
| 32 | 1.59 to 1.66 | 1.79 | 0.28 | 0.994 | Pb 47% |
| 33 | 1.62 to 1.70 | 1.74 | 0.32 | 0.994 | Pb 45% |
| 34 | 1.66 to 1.73 | 1.77 | 0.28 | 0.994 | Pb 44% |
| 35 | 1.69 to 1.77 | 1.80 | 0.28 | 0.994 | Pb 45% |
| 36 | 1.72 to 1.80 | 1.87 | 0.25 | 0.993 | Pb 47% |
| 37 | 1.75 to 1.82 | 1.81 | 0.29 | 0.993 | Pb 50% |
| 38 | 1.78 to 1.85 | 1.76 | 0.32 | 0.993 | Pb 51% |
| 39 | 1.82 to 1.91 | 1.73 | 0.29 | 0.993 | Pb 54% |
| 40 | 1.85 to 1.95 | 1.53 | 0.26 | 0.992 | Pb 53% |
| 41 | 1.88 to 1.98 | 1.54 | 0.23 | 0.992 | Pb 56% |
| 42 | 1.92 to 2.02 | 1.54 | 0.25 | 0.992 | Pb 54% |
| 43 | 1.96 to 2.06 | 1.49 | 0.24 | 0.991 | Pb 52% |
| 44 | 2.01 to 2.12 | 1.41 | 0.25 | 0.991 | Cl 46% |
| 45 | 2.04 to 2.14 | 1.35 | 0.26 | 0.991 | Cl 47% |
| 46 | 2.07 to 2.16 | 1.28 | 0.27 | 0.991 | Cl 47% |
| 47 | 2.10 to 2.19 | 1.37 | 0.20 | 0.990 | Cl 51% |
| 48 | 2.15 to 2.22 | 1.40 | 0.22 | 0.990 | Cl 55% |
| 49 | 2.17 to 2.25 | 1.40 | 0.22 | 0.990 | Cl 55% |
| 50 | 2.21 to 2.28 | 1.40 | 0.19 | 0.989 | Cl 57% |
| 51 | 2.24 to 2.32 | 1.43 | 0.22 | 0.989 | Cl 56% |
| 52 | 2.27 to 2.35 | 1.35 | 0.23 | 0.989 | Cl 57% |
| 53 | 2.31 to 2.39 | 1.41 | 0.23 | 0.988 | Cl 59% |
| 54 | 2.34 to 2.43 | 1.43 | 0.22 | 0.988 | Cl 61% |
| 55 | 2.36 to 2.45 | 1.44 | 0.27 | 0.988 | Cl 69% |
| 56 | 2.41 to 2.51 | 1.62 | 0.19 | 0.987 | Cl 70% |
| 57 | 2.44 to 2.53 | 1.61 | 0.24 | 0.987 | Cl 70% |
| 58 | 2.49 to 2.56 | 1.58 | 0.19 | 0.987 | Cl 72% |
| 59 | 2.50 to 2.60 | 1.75 | 0.19 | 0.986 | Cl 76% |
| 60 | 2.53 to 2.63 | 1.76 | 0.19 | 0.986 | Cl 78% |
| 61 | 2.58 to 2.68 | 1.82 | 0.20 | 0.985 | Cl 78% |
| 62 | 2.61 to 2.73 | 1.75 | 0.24 | 0.985 | Cl 73% |
| 63 | 2.63 to 2.77 | 1.75 | 0.17 | 0.985 | Cl 78% |
| 64 | 2.65 to 2.78 | 1.73 | 0.19 | 0.984 | Cl 74% |
| 65 | 2.72 to 2.82 | 1.85 | 0.18 | 0.984 | Cl 79% |
| 66 | 2.79 to 2.87 | 1.94 | 0.19 | 0.983 | Cl 81% |
| 67 | 2.82 to 2.89 | 1.99 | 0.18 | 0.983 | Cl 84% |
| 68 | 2.84 to 2.94 | 2.07 | 0.18 | 0.982 | Cl 82% |
| 69 | 2.88 to 2.97 | 2.12 | 0.20 | 0.982 | Cl 83% |
| 70 | 2.95 to 3.05 | 2.22 | 0.19 | 0.981 | Cl 84% |
| 71 | 2.99 to 3.11 | 1.62 | 0.30 | 0.980 | Cl 87% |
| 72 | 3.06 to 3.14 | 1.56 | 0.15 | 0.980 | Cl 85% |
| 73 | 3.12 to 3.19 | 1.61 | 0.14 | 0.979 | Cl 87% |
| 74 | 3.15 to 3.26 | 1.71 | 0.18 | 0.978 | Cl 87% |
| 75 | 3.19 to 3.32 | 1.83 | 0.17 | 0.978 | Cl 87% |
| 76 | 3.24 to 3.35 | 1.82 | 0.16 | 0.977 | Cl 85% |
| 77 | 3.31 to 3.41 | 1.80 | 0.13 | 0.976 | Cl 85% |
| 78 | 3.38 to 3.48 | 1.83 | 0.23 | 0.975 | Cl 84% |
| 79 | 3.43 to 3.56 | 1.74 | 0.20 | 0.974 | Cl 89% |
| 80 | 3.49 to 3.60 | 1.76 | 0.20 | 0.974 | Cl 90% |
| 81 | 3.53 to 3.69 | 1.81 | 0.20 | 0.972 | Cl 90% |
| 82 | 3.57 to 3.80 | 1.72 | 0.16 | 0.971 | Cl 89% |
| 83 | 3.77 to 3.91 | 1.62 | 0.13 | 0.969 | Cl 93% |
| 84 | 3.85 to 4.01 | 1.56 | 0.08 | 0.968 | Cl 93% |
| 85 | 3.97 to 4.12 | 1.35 | 0.17 | 0.966 | Cl 92% |
| 86 | 4.06 to 4.27 | 0.74 | 0.30 | 0.963 | Cl 95% |
| 87 | 4.12 to 4.32 | 0.66 | 0.15 | 0.963 | Cl 94% |
| 88 | 4.18 to 4.34 | 0.78 | 0.14 | 0.962 | Cl 94% |
| 89 | 4.25 to 4.37 | 0.74 | 0.12 | 0.961 | Cl 95% |
| 90 | 4.28 to 4.40 | 0.71 | 0.14 | 0.961 | Cl 94% |
| 91 | 4.31 to 4.42 | 0.66 | 0.14 | 0.960 | Cl 95% |
| 92 | 4.37 to 4.48 | 0.64 | 0.14 | 0.959 | Cl 95% |
| 93 | 4.40 to 4.54 | 0.75 | 0.21 | 0.959 | Cl 95% |
| 94 | 4.42 to 4.59 | 0.80 | 0.17 | 0.958 | Cl 94% |
| 95 | 4.45 to 4.62 | 0.82 | 0.26 | 0.957 | Cl 95% |
| 96 | 4.56 to 4.64 | 0.79 | 0.14 | 0.956 | Cl 96% |
| 97 | 4.58 to 4.68 | 0.87 | 0.13 | 0.955 | Cl 96% |
| 98 | 4.62 to 4.71 | 0.90 | 0.12 | 0.955 | Cl 95% |
| 99 | 4.64 to 4.74 | 0.91 | 0.11 | 0.954 | Cl 95% |
| 100 | 4.68 to 4.78 | 0.92 | 0.10 | 0.954 | Cl 95% |
| 101 | 4.70 to 4.84 | 0.93 | 0.12 | 0.953 | Cl 94% |
| 102 | 4.72 to 4.93 | 0.91 | 0.23 | 0.952 | Cl 95% |
| 103 | 4.80 to 4.98 | 1.02 | 0.20 | 0.950 | Cl 95% |
| 104 | 4.88 to 5.03 | 1.00 | 0.08 | 0.949 | Cl 95% |
| 105 | 4.92 to 5.07 | 0.93 | 0.12 | 0.948 | Cl 95% |
| 106 | 4.99 to 5.11 | 0.89 | 0.12 | 0.948 | Cl 95% |
| 107 | 5.02 to 5.14 | 0.85 | 0.13 | 0.947 | Cl 95% |
| 108 | 5.05 to 5.18 | 0.81 | 0.11 | 0.946 | Cl 94% |
| 109 | 5.11 to 5.21 | 0.83 | 0.12 | 0.945 | Cl 94% |
| 110 | 5.16 to 5.25 | 0.85 | 0.11 | 0.944 | Cl 94% |
| 111 | 5.19 to 5.29 | 0.77 | 0.08 | 0.943 | Cl 93% |
| 112 | 5.24 to 5.32 | 0.84 | 0.13 | 0.943 | Cl 94% |
| 113 | 5.26 to 5.35 | 0.82 | 0.09 | 0.942 | Cl 94% |
| 114 | 5.28 to 5.42 | 0.82 | 0.16 | 0.941 | Cl 94% |
| 115 | 5.34 to 5.47 | 0.86 | 0.12 | 0.940 | Cl 93% |
| 116 | 5.39 to 5.49 | 0.85 | 0.11 | 0.939 | Cl 93% |
| 117 | 5.42 to 5.52 | 0.82 | 0.11 | 0.938 | Cl 93% |
| 118 | 5.47 to 5.55 | 0.79 | 0.09 | 0.938 | Cl 92% |
| 119 | 5.49 to 5.61 | 0.71 | 0.12 | 0.937 | Cl 91% |
| 120 | 5.53 to 5.65 | 0.75 | 0.11 | 0.936 | Cl 92% |
| 121 | 5.58 to 5.69 | 0.70 | 0.10 | 0.935 | Cl 92% |
| 122 | 5.61 to 5.73 | 0.71 | 0.09 | 0.934 | Cl 90% |
| 123 | 5.67 to 5.77 | 0.74 | 0.09 | 0.933 | Cl 90% |
| 124 | 5.71 to 5.81 | 0.73 | 0.09 | 0.932 | Cl 90% |
| 125 | 5.73 to 5.84 | 0.75 | 0.09 | 0.931 | Cl 89% |
| 126 | 5.76 to 5.89 | 0.78 | 0.10 | 0.930 | Cl 90% |
| 127 | 5.82 to 5.93 | 0.81 | 0.10 | 0.930 | Cl 90% |
| 128 | 5.86 to 5.95 | 0.80 | 0.11 | 0.929 | Cl 91% |
| 129 | 5.91 to 6.00 | 0.82 | 0.13 | 0.928 | Cl 91% |
| 130 | 5.93 to 6.07 | 0.78 | 0.16 | 0.927 | Cl 90% |
| 131 | 5.99 to 6.10 | 0.70 | 0.17 | 0.926 | Cl 91% |
| 132 | 6.04 to 6.14 | 0.76 | 0.21 | 0.924 | Cl 91% |
| 133 | 6.11 to 6.31 | 0.68 | 0.13 | 0.922 | Cl 91% |
| 134 | 6.17 to 6.36 | 0.57 | 0.13 | 0.921 | Cl 92% |
| 135 | 6.22 to 6.42 | 0.60 | 0.10 | 0.919 | Cl 91% |
| 136 | 6.31 to 6.49 | 0.61 | 0.12 | 0.917 | Cl 93% |
| 137 | 6.39 to 6.53 | 0.86 | 0.13 | 0.915 | Cl 94% |
| 138 | 6.44 to 6.61 | 0.89 | 0.17 | 0.913 | Cl 96% |
| 139 | 6.58 to 6.71 | 0.63 | 0.14 | 0.911 | Cl 95% |
| 140 | 6.65 to 6.82 | 0.83 | 0.14 | 0.909 | Cl 95% |
| 141 | 6.75 to 6.92 | 0.61 | 0.13 | 0.907 | Cl 93% |
| 142 | 6.80 to 7.07 | 0.80 | 0.19 | 0.903 | Cl 96% |
| 143 | 6.90 to 7.20 | 0.50 | 0.12 | 0.900 | Cl 94% |
| 144 | 6.96 to 7.33 | 0.44 | 0.07 | 0.896 | Cl 93% |
| 145 | 9.96 to 10.00 | 0.26 | 0.02 | 0.812 | Cl 97% |
| 146 | 9.97 to 10.00 | 0.26 | 0.03 | 0.812 | Cl 97% |
| 147 | 10.00 to 10.02 | 0.24 | 0.03 | 0.811 | Cl 98% |
| 148 | 10.00 to 10.03 | 0.23 | 0.03 | 0.811 | Cl 97% |
| 149 | 10.04 to 10.10 | 0.36 | 0.03 | 0.809 | Cl 92% |
| 150 | 10.05 to 10.11 | 0.36 | 0.03 | 0.809 | Cl 92% |
| 151 | 10.15 to 10.22 | 0.36 | 0.02 | 0.805 | Cl 77% |
| 152 | 10.17 to 10.26 | 0.36 | 0.02 | 0.805 | Cl 79% |
| 153 | 10.20 to 10.30 | 0.47 | 0.02 | 0.803 | Cl 86% |
| 154 | 10.22 to 10.32 | 0.45 | 0.02 | 0.802 | Cl 85% |
| 155 | 10.36 to 10.45 | 0.48 | 0.07 | 0.798 | Cl 89% |
| 156 | 10.37 to 10.47 | 0.48 | 0.10 | 0.798 | Cl 89% |
| 157 | 10.43 to 10.49 | 0.17 | 0.11 | 0.796 | Cl 76% |
| 158 | 10.46 to 10.51 | 0.19 | 0.09 | 0.795 | Cl 75% |
| 159 | 10.50 to 10.59 | 0.39 | 0.07 | 0.793 | Cl 77% |
| 160 | 10.51 to 10.63 | 0.44 | 0.05 | 0.792 | Cl 82% |
| 161 | 10.55 to 10.66 | 0.44 | 0.06 | 0.791 | Cl 83% |
| 162 | 10.61 to 10.69 | 0.38 | 0.04 | 0.790 | Cl 80% |
| 163 | 10.66 to 10.75 | 0.57 | 0.07 | 0.788 | Cl 85% |
| 164 | 10.71 to 10.77 | 0.51 | 0.04 | 0.786 | Cl 90% |
| 165 | 10.76 to 10.84 | 0.62 | 0.05 | 0.785 | Cl 87% |
| 166 | 10.78 to 10.89 | 0.67 | 0.05 | 0.784 | Cl 84% |
| 167 | 10.90 to 10.99 | 0.72 | 0.01 | 0.779 | Cl 92% |
| 168 | 10.94 to 11.01 | 0.70 | 0.01 | 0.778 | Cl 93% |

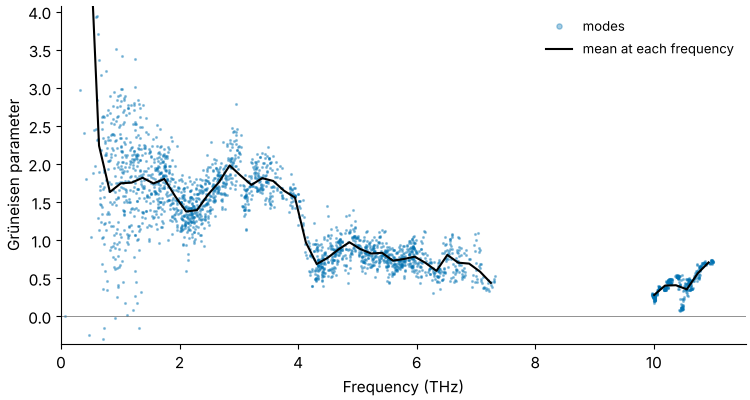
The volume Grüneisen parameters of 2,500 modes of S39 picked at random from the mesh, of which 23 lie outside the plot. A positive one softens as the crystal swells. Modes with a negative one hold 0.3% of the heat capacity at 300 K.

#### Expansion to first order

Warming at a fixed cell builds up a thermal pressure, positive in compression, whose slope with temperature is Σ c·γᵢ/V over the modes, where c is a mode's heat capacity. Letting the cell yield turns that into α = S·Σ c·γ/V. At 300 K, Cv = 2.8299 k per atom and V = 25.749 Å³ per atom, so Cv/V = 1.5174 MPa/K.

| Direction | γ, weighted by heat capacity | Thermal pressure's slope (MPa/K) | α (10⁻⁶/K) |
| --- | --- | --- | --- |
| xx | 1.591 | 2.414 | 36.10 |
| yy | 1.457 | 2.212 | 10.46 |
| zz | 1.221 | 1.852 | 32.43 |
| yz | −0.312 | −0.473 | −54.48 |
| xz | 0.160 | 0.243 | 26.45 |
| xy | 0.168 | 0.256 | −0.59 |

The first three add up to a volume coefficient of 79.0×10⁻⁶/K, and the shears are engineering strains. The tensor's principal values are −9.1, 31.1, 57.0×10⁻⁶/K. Zero-point motion alone swells the static cell by 0.53% in volume. The heat capacity at constant pressure adds T·V·α·C·α, which is 0.1133 k per atom at 300 K.

| T (K) | γ = αBV/Cv | α along a (10⁻⁶/K) | along b | along c | α volume | Volume over the static one (%) | Cp (J/(K mol of atoms)) |
| --- | --- | --- | --- | --- | --- | --- | --- |
| 30 | 2.510 | 18.05 | 1.30 | 9.09 | 36.20 | 0.592 | 6.214 |
| 40 | 2.243 | 21.90 | 2.67 | 11.69 | 44.33 | 0.632 | 8.526 |
| 50 | 2.073 | 24.72 | 3.71 | 13.99 | 50.76 | 0.680 | 10.580 |
| 75 | 1.822 | 29.22 | 5.62 | 17.98 | 61.52 | 0.822 | 14.640 |
| 100 | 1.687 | 31.72 | 6.97 | 20.18 | 67.70 | 0.984 | 17.461 |
| 125 | 1.604 | 33.21 | 7.97 | 21.43 | 71.46 | 1.158 | 19.439 |
| 150 | 1.551 | 34.16 | 8.71 | 22.18 | 73.89 | 1.340 | 20.854 |
| 200 | 1.490 | 35.24 | 9.67 | 22.99 | 76.68 | 1.717 | 22.672 |
| 250 | 1.458 | 35.79 | 10.22 | 23.38 | 78.14 | 2.105 | 23.755 |
| 300 | 1.440 | 36.11 | 10.55 | 23.61 | 78.99 | 2.498 | 24.471 |
| 350 | 1.429 | 36.30 | 10.77 | 23.74 | 79.52 | 2.894 | 24.988 |
| 400 | 1.421 | 36.44 | 10.92 | 23.83 | 79.87 | 3.293 | 25.391 |
| 450 | 1.416 | 36.53 | 11.02 | 23.89 | 80.12 | 3.693 | 25.723 |
| 500 | 1.412 | 36.59 | 11.10 | 23.93 | 80.30 | 4.094 | 26.010 |

Under 30 K the mesh is too coarse for the few modes that count. By 600 K the strain from warming has passed 1.7% in the mean or 3% in one direction, and a theory of first order gives no value.

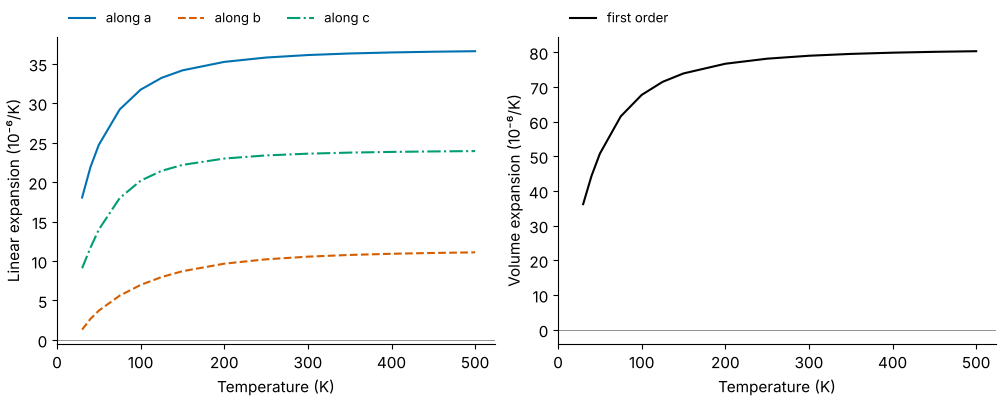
The coefficients of thermal expansion of S39, along the conventional cell's axes to first order (left) and of its volume (right). The first-order curves end before the strain from warming passes 1.7% in the mean or 3% in one direction.

#### The quasi-harmonic approximation over volume

At each of these volumes the cell's shape and the atoms were relaxed in the static potential, and the phonons were calculated again. Energies are in meV per atom, the static one being measured from the static minimum.

| Change (%) | Volume (Å³/atom) | Static energy | Static pressure (GPa) | Lowest mode (THz) | Mean (THz) | Phonons' free energy at 0 K | 300 K | 600 K | 900 K | In the fit |
| --- | --- | --- | --- | --- | --- | --- | --- | --- | --- | --- |
| −3.5 | 24.848 | 2.96 | 1.098 | 0.07i | 4.580 | 28.41 | −41.26 | −193.68 | −385.88 | no |
| −2.0 | 25.234 | 0.93 | 0.595 | 0.08i | 4.515 | 28.01 | −42.91 | −196.91 | −390.70 | no |
| −1.0 | 25.491 | 0.23 | 0.287 | 0.09i | 4.475 | 27.76 | −43.83 | −198.70 | −393.36 | no |
| 0.0 | 25.749 | 0.00 | 0.000 | 0.14i | 4.437 | 27.52 | −44.74 | −200.42 | −395.90 | no |
| 1.0 | 26.006 | 0.22 | −0.267 | 0.26i | 4.399 | 27.29 | −45.47 | −201.69 | −397.67 | no |
| 2.0 | 26.264 | 0.85 | −0.512 | 0.35i | 4.361 | 27.06 | −45.98 | −202.45 | −398.58 | no |
| 3.5 | 26.650 | 2.48 | −0.830 | 0.29i | 4.308 | 26.72 | −48.14 | −206.83 | −405.25 | no |
| 5.0 | 27.036 | 4.82 | −1.104 | 0.24i | 4.268 | 26.48 | −49.47 | −209.63 | −409.59 | no |
| 7.0 | 27.551 | 8.83 | −1.382 | 0.27i | 4.213 | 26.14 | −51.19 | −212.85 | −414.26 | no |
| 9.5 | 28.195 | 12.64 | −1.464 | 0.35i | 4.183 | 25.95 | −52.50 | −215.52 | −418.31 | no |

Modes that are imaginary or under 0.1 THz are left out of the sums, and take their entropy with them. So the fit uses the longest run of volumes round the static one in which a real lowest mode keeps a third of its frequency, the share that is left out changes by under 0.05%, the cell relaxed, and the results lie on smooth curves.

Fewer than five volumes remain, or the least free energy lies outside them even at 0 K, so this route gives no value.

#### Error bars

The first-order calculation was repeated with a supercell of 112 atoms, a mesh of 6×4×4 and strains of ±1.0%. Its lowest mode is 0.34i THz. At 300 K the two runs give the following.

| Run | α along a (10⁻⁶/K) | along b | along c | α volume | γ = αBV/Cv | Static B (GPa) | Cp (J/(K mol of atoms)) | Entropy (J/(K mol of atoms)) |
| --- | --- | --- | --- | --- | --- | --- | --- | --- |
| Main | 36.11 | 10.55 | 23.61 | 78.99 | 1.44 | 27.67 | 24.47 | 40.80 |
| Repeated | 36.72 | 6.14 | 31.87 | 87.05 | 1.59 | 27.65 | 24.63 | 40.76 |

| Value | Source | Arithmetic | Change |
| --- | --- | --- | --- |
| Volume expansion, first order (10⁻⁶/K) | supercell, mesh and strain | 87.05 − 78.99 | 8.06 |
| Grüneisen parameter, αBV/Cv | supercell, mesh and strain | 1.59 − 1.44 | 0.15 |
| Cp (J/(K mol of atoms)) | supercell, mesh and strain | 24.63 − 24.47 | 0.16 |
| Cp (J/(K mol of atoms)) | the expansion's bar | 2 × 8.06/97.22 × 0.94, which is Cp − Cv; 97.22 is the sum of the principal expansions without their signs | 0.16 |
| Vibrational entropy (J/(K mol of atoms)) | supercell, mesh and strain | 40.76 − 40.80 | −0.04 |
| Static bulk modulus (GPa) | supercell, mesh and strain | 27.65 − 27.67 | −0.02 |

A value's bar is the root of the sum of the squares of its changes, and at least one in the last place that is printed.

### The polymorph's values

| At 300 K | Value | Error bar | The bar covers |
| --- | --- | --- | --- |
| Volume expansion, first order (10⁻⁶/K) | 79.0 | ±8.1 | supercell, mesh and strain |
| Grüneisen parameter, αBV/Cv | 1.44 | ±0.15 | supercell, mesh and strain |
| Cp (J/(K mol of atoms)) | 24.47 | ±0.23 | supercell, mesh and strain; the expansion's bar |
| Vibrational entropy (J/(K mol of atoms)) | 40.80 | ±0.04 | supercell, mesh and strain |
| Static bulk modulus (GPa) | 27.7 | ±0.1 | supercell, mesh and strain |
| Cp (J/(g K)) | 0.293 | ±0.003 | supercell, mesh and strain; the expansion's bar |
| Debye temperature of the hot limit, from the mean square frequency (K) | 332 | not calculated | nothing |

The linear expansion of S39 at 300 K, to first order and in 10⁻⁶/K, is:

| Run | Along a | Along b | Along c | Least principal value | Middle | Greatest |
| --- | --- | --- | --- | --- | --- | --- |
| Main | 36.1 | 10.6 | 23.6 | −9.1 | 31.1 | 57.0 |
| Repeated with other settings | 36.7 | 6.1 | 31.9 | −14.0 | 33.2 | 67.9 |

As a test, six supercells were drawn from the harmonic phonons' own distribution of displacements, with zero-point motion. This is the rms force that the harmonic constants miss in them, as a share of the whole, at the first of 100, 300 and 600 K where it passes 40%. A large share need not shift an element's mean frequency much.

| T (K) | All atoms of S39 | Cl | Pt | Pb |
| --- | --- | --- | --- | --- |
| 300 | 40% | 40% | 20% | 61% |

No bar covers anharmonicity beyond the quasi-harmonic level or the functional's error. For S39 the route over volume gave too little to compare with, so the expansion's bar lacks the two theories' difference, which may be its largest part. With the force constants interpolated between the supercell's own wave vectors, S39 has imaginary modes down to 0.16i THz, which are left out of any sum that meets them. At q = (3/8, 1/8, 1/4) in the conventional cell's reciprocal axes, interpolation gives 0.16i THz, and a supercell that holds that wave vector gives 0.31 THz. So that mode is an artefact of the interpolation. In S39 40% of the rms force at 300 K isn't harmonic, so its values at that temperature and above are rough. No separate long-range electric term is added to the phonons, so the splitting of longitudinal from transverse optical modes is missing at Γ and rough near it. Values above room temperature assume that the phase survives.

## Thermal conductivity of the lattice of polymorph S39

The phonons here are calculated in the learned interatomic potential that was used for the structure search.

Phonons carry heat in two ways. Each mode travels as a particle until it is scattered, which gives κ = Σ c·v·v·τ/V from its heat capacity c, group velocity v and lifetime τ. Where branches lie closer together than their widths, heat also passes between them like a wave. That second part, the coherence, comes from the terms of the Green–Kubo formula that join two different branches at one wave vector, each weighted by a Lorentzian of their difference in frequency with the sum of their widths. It is negligible in simple crystals, but its share grows with temperature, and it can dominate in large or soft cells. Both need the modes' widths, and so the cubic part of the energy.

### Polymorph S39

The structure (56 atoms in the primitive cell) is at rest in the potential, and its harmonic constants come from a supercell of 280 atoms.

#### How anharmonic it is

Six supercells were drawn at each temperature from the harmonic phonons' own distribution of displacements, with zero-point motion and without modes under 0.3 THz. The measure is the rms of the force that the harmonic constants miss, over the rms of the whole force. Perturbation theory is taken here to be rough where that passes 0.4.

| T (K) | All atoms | Cl | Pt | Pb |
| --- | --- | --- | --- | --- |
| 100 | 0.198 | 0.199 | 0.147 | 0.347 |
| 300 | 0.404 | 0.398 | 0.199 | 0.606 |
| 600 | 0.753 | 0.742 | 0.276 | 0.880 |

#### Third-order force constants

Each atom of the primitive cell was moved by ±0.03 Å along each axis, together with each atom within 6.68 Å of it, in a supercell of 168 atoms. That took 101,016 supercells. From the force F on a third atom, Φ = −[F(+,+) − F(+,−) − F(−,+) + F(−,−)]/(4h²), where h is the step. The constants were kept for the 70,676 ordered sets of three atoms, the first in the primitive cell, that all lie within that range of one another. They should not depend on the order of the three, and averaging over the orders changed them by 1.08%. They should also sum to zero over any one atom, since moving the whole crystal costs nothing. The cut-off breaks that rule slightly, and restoring it changed them by 1.29%.

#### Widths

A mode decays into two others, or merges with one, at a rate given by the golden rule, and its width is that rate over 2π. The sum runs over a mesh of 60 wave vectors, of which 31 are distinct, with tetrahedra for the conservation of energy. Natural isotopes add a width that doesn't depend on temperature. Widths here are full widths in THz, and a lifetime is τ = 1/(2π × width). These are the optical modes at Γ. The rule fails for a mode that is wider than its frequency, and overstates the isotopes' width in a flat branch. No separate long-range electric term is added to the phonons, so the splitting of longitudinal from transverse optical modes is missing at Γ and rough near it.

| Mode | THz | Width at 100 K | 300 K | 600 K | From isotopes | Lifetime at 300 K (ps) |
| --- | --- | --- | --- | --- | --- | --- |
| 4 | 0.44 | 0.1689 | overdamped | overdamped | 0.0000 | overdamped |
| 5 | 0.67 | 0.0423 | 0.1332 | 0.2678 | 0.0000 | 1.19 |
| 6 | 0.76 | 0.0617 | 0.1887 | 0.3781 | 0.0000 | 0.844 |
| 7 | 0.78 | 0.0514 | 0.1611 | 0.3237 | 0.0000 | 0.988 |
| 8 | 0.80 | 0.0192 | 0.0606 | 0.1219 | 0.0000 | 2.62 |
| 9 | 0.83 | 0.0277 | 0.0874 | 0.1757 | 0.0000 | 1.82 |
| 10 | 0.86 | 0.1222 | 0.3717 | 0.7446 | 0.0000 | 0.428 |
| 11 | 0.91 | 0.0718 | 0.2246 | 0.4511 | 0.0000 | 0.709 |
| 12 | 0.94 | 0.0237 | 0.0752 | 0.1514 | 0.0000 | 2.12 |
| 13 | 0.96 | 0.0572 | 0.1801 | 0.3619 | 0.0000 | 0.884 |
| 14 | 1.02 | 0.0625 | 0.1933 | 0.3878 | 0.0000 | 0.823 |
| 15 | 1.02 | 0.0890 | 0.2766 | 0.5554 | 0.0001 | 0.575 |
| 16 | 1.08 | 0.0415 | 0.1320 | 0.2658 | 0.0000 | 1.20 |
| 17 | 1.11 | 0.0723 | 0.2278 | 0.4579 | 0.0001 | 0.699 |
| 18 | 1.16 | 0.0476 | 0.1495 | 0.3005 | 0.0001 | 1.06 |
| 19 | 1.21 | 0.0851 | 0.2649 | 0.5318 | 0.0000 | 0.601 |
| 20 | 1.25 | 0.0635 | 0.1972 | 0.3959 | 0.0001 | 0.807 |
| 21 | 1.26 | 0.0810 | 0.2499 | 0.5014 | 0.0001 | 0.637 |
| 22 | 1.30 | 0.0483 | 0.1522 | 0.3061 | 0.0001 | 1.04 |
| 23 | 1.31 | 0.1172 | 0.3580 | 0.7176 | 0.0003 | 0.444 |
| 24 | 1.36 | 0.0528 | 0.1655 | 0.3325 | 0.0000 | 0.962 |
| 25 | 1.38 | 0.1156 | 0.3591 | 0.7209 | 0.0001 | 0.443 |
| 26 | 1.38 | 0.1525 | 0.4674 | 0.9370 | 0.0001 | 0.340 |
| 27 | 1.39 | 0.0777 | 0.2412 | 0.4841 | 0.0001 | 0.660 |
| 28 | 1.50 | 0.0673 | 0.2108 | 0.4235 | 0.0004 | 0.754 |
| 29 | 1.52 | 0.0705 | 0.2185 | 0.4387 | 0.0003 | 0.727 |
| 30 | 1.58 | 0.0630 | 0.1978 | 0.3976 | 0.0003 | 0.804 |
| 31 | 1.59 | 0.0735 | 0.2273 | 0.4560 | 0.0002 | 0.700 |
| 32 | 1.62 | 0.0613 | 0.1916 | 0.3849 | 0.0003 | 0.829 |
| 33 | 1.68 | 0.0604 | 0.1898 | 0.3815 | 0.0002 | 0.838 |
| 34 | 1.73 | 0.0635 | 0.1973 | 0.3962 | 0.0004 | 0.805 |
| 35 | 1.74 | 0.0779 | 0.2430 | 0.4881 | 0.0002 | 0.654 |
| 36 | 1.77 | 0.0608 | 0.1904 | 0.3827 | 0.0002 | 0.835 |
| 37 | 1.79 | 0.0659 | 0.2055 | 0.4128 | 0.0004 | 0.773 |
| 38 | 1.80 | 0.1235 | 0.3778 | 0.7572 | 0.0001 | 0.421 |
| 39 | 1.83 | 0.0738 | 0.2296 | 0.4609 | 0.0002 | 0.693 |
| 40 | 1.87 | 0.0990 | 0.3043 | 0.6102 | 0.0002 | 0.523 |
| 41 | 1.88 | 0.0575 | 0.1793 | 0.3601 | 0.0001 | 0.887 |
| 42 | 1.95 | 0.0692 | 0.2161 | 0.4342 | 0.0002 | 0.736 |
| 43 | 1.99 | 0.1030 | 0.3165 | 0.6346 | 0.0004 | 0.502 |
| 44 | 2.03 | 0.0861 | 0.2683 | 0.5389 | 0.0005 | 0.592 |
| 45 | 2.08 | 0.1312 | 0.3997 | 0.8009 | 0.0009 | 0.397 |
| 46 | 2.11 | 0.1458 | 0.4433 | 0.8882 | 0.0006 | 0.358 |
| 47 | 2.14 | 0.0718 | 0.2238 | 0.4496 | 0.0004 | 0.710 |
| 48 | 2.17 | 0.0720 | 0.2250 | 0.4522 | 0.0011 | 0.704 |
| 49 | 2.19 | 0.1415 | 0.4329 | 0.8679 | 0.0003 | 0.367 |
| 50 | 2.20 | 0.1017 | 0.3159 | 0.6343 | 0.0016 | 0.501 |
| 51 | 2.23 | 0.0603 | 0.1895 | 0.3811 | 0.0015 | 0.833 |
| 52 | 2.27 | 0.1136 | 0.3535 | 0.7100 | 0.0008 | 0.449 |
| 53 | 2.32 | 0.1122 | 0.3495 | 0.7020 | 0.0011 | 0.454 |
| 54 | 2.39 | 0.1161 | 0.3579 | 0.7180 | 0.0028 | 0.441 |
| 55 | 2.39 | 0.0729 | 0.2255 | 0.4526 | 0.0005 | 0.704 |
| 56 | 2.44 | 0.0926 | 0.2840 | 0.5696 | 0.0036 | 0.553 |
| 57 | 2.47 | 0.0837 | 0.2602 | 0.5226 | 0.0094 | 0.590 |
| 58 | 2.49 | 0.1234 | 0.3811 | 0.7646 | 0.0010 | 0.417 |
| 59 | 2.49 | 0.0666 | 0.2090 | 0.4201 | 0.0029 | 0.751 |
| 60 | 2.55 | 0.1293 | 0.3977 | 0.7977 | 0.0015 | 0.399 |
| 61 | 2.57 | 0.1208 | 0.3752 | 0.7534 | 0.0054 | 0.418 |
| 62 | 2.62 | 0.0782 | 0.2453 | 0.4930 | 0.0039 | 0.639 |
| 63 | 2.65 | 0.0782 | 0.2469 | 0.4967 | 0.0068 | 0.627 |
| 64 | 2.66 | 0.1038 | 0.3216 | 0.6455 | 0.0050 | 0.487 |
| 65 | 2.72 | 0.1395 | 0.4320 | 0.8671 | 0.0044 | 0.365 |
| 66 | 2.84 | 0.0996 | 0.3116 | 0.6261 | 0.0084 | 0.497 |
| 67 | 2.87 | 0.1712 | 0.5246 | 1.0519 | 0.0033 | 0.301 |
| 68 | 2.94 | 0.1237 | 0.3833 | 0.7695 | 0.0098 | 0.405 |
| 69 | 2.94 | 0.1312 | 0.4131 | 0.8310 | 0.0054 | 0.380 |
| 70 | 2.99 | 0.1508 | 0.4619 | 0.9263 | 0.0077 | 0.339 |
| 71 | 3.01 | 0.1391 | 0.4389 | 0.8830 | 0.0039 | 0.359 |
| 72 | 3.06 | 0.2525 | 0.7759 | 1.5562 | 0.0020 | 0.205 |
| 73 | 3.12 | 0.1567 | 0.4914 | 0.9879 | 0.0044 | 0.321 |
| 74 | 3.22 | 0.1589 | 0.4863 | 0.9750 | 0.0058 | 0.323 |
| 75 | 3.23 | 0.1333 | 0.4138 | 0.8310 | 0.0060 | 0.379 |
| 76 | 3.27 | 0.2136 | 0.6594 | 1.3232 | 0.0060 | 0.239 |
| 77 | 3.31 | 0.2771 | 0.8514 | 1.7079 | 0.0075 | 0.185 |
| 78 | 3.43 | 0.2998 | 0.9256 | 1.8575 | 0.0047 | 0.171 |
| 79 | 3.45 | 0.1620 | 0.4993 | 1.0020 | 0.0093 | 0.313 |
| 80 | 3.54 | 0.2549 | 0.7873 | 1.5800 | 0.0099 | 0.200 |
| 81 | 3.62 | 0.2145 | 0.6584 | 1.3208 | 0.0080 | 0.239 |
| 82 | 3.77 | 0.2697 | 0.8146 | 1.6315 | 0.0007 | 0.195 |
| 83 | 3.79 | 0.1785 | 0.5622 | 1.1311 | 0.0008 | 0.283 |
| 84 | 3.91 | 0.1990 | 0.6236 | 1.2538 | 0.0052 | 0.253 |
| 85 | 4.01 | 0.2041 | 0.6356 | 1.2768 | 0.0034 | 0.249 |
| 86 | 4.09 | 0.1785 | 0.5444 | 1.0911 | 0.0072 | 0.289 |
| 87 | 4.13 | 0.3655 | 1.1103 | 2.2239 | 0.0024 | 0.143 |
| 88 | 4.21 | 0.2822 | 0.8640 | 1.7322 | 0.0071 | 0.183 |
| 89 | 4.25 | 0.1188 | 0.3629 | 0.7277 | 0.0056 | 0.432 |
| 90 | 4.29 | 0.0895 | 0.2710 | 0.5430 | 0.0111 | 0.564 |
| 91 | 4.33 | 0.0772 | 0.2359 | 0.4730 | 0.0108 | 0.645 |
| 92 | 4.39 | 0.1509 | 0.4616 | 0.9256 | 0.0163 | 0.333 |
| 93 | 4.41 | 0.1018 | 0.3121 | 0.6262 | 0.0242 | 0.473 |
| 94 | 4.42 | 0.1070 | 0.3251 | 0.6514 | 0.0201 | 0.461 |
| 95 | 4.49 | 0.2592 | 0.7891 | 1.5811 | 0.0063 | 0.200 |
| 96 | 4.57 | 0.2181 | 0.6556 | 1.3120 | 0.0072 | 0.240 |
| 97 | 4.59 | 0.1354 | 0.4061 | 0.8126 | 0.0161 | 0.377 |
| 98 | 4.63 | 0.1575 | 0.4767 | 0.9548 | 0.0125 | 0.325 |
| 99 | 4.64 | 0.0812 | 0.2457 | 0.4923 | 0.0228 | 0.593 |
| 100 | 4.69 | 0.0709 | 0.2167 | 0.4348 | 0.0308 | 0.643 |
| 101 | 4.74 | 0.2102 | 0.6311 | 1.2631 | 0.0172 | 0.245 |
| 102 | 4.86 | 0.2284 | 0.6878 | 1.3768 | 0.0080 | 0.229 |
| 103 | 4.87 | 0.2109 | 0.6370 | 1.2758 | 0.0087 | 0.246 |
| 104 | 4.95 | 0.1631 | 0.4915 | 0.9843 | 0.0204 | 0.311 |
| 105 | 4.97 | 0.1798 | 0.5405 | 1.0820 | 0.0164 | 0.286 |
| 106 | 4.98 | 0.1273 | 0.3801 | 0.7607 | 0.0094 | 0.409 |
| 107 | 5.04 | 0.2516 | 0.7455 | 1.4898 | 0.0109 | 0.210 |
| 108 | 5.06 | 0.2397 | 0.7083 | 1.4152 | 0.0095 | 0.222 |
| 109 | 5.10 | 0.1477 | 0.4329 | 0.8644 | 0.0109 | 0.359 |
| 110 | 5.22 | 0.1284 | 0.3756 | 0.7499 | 0.0128 | 0.410 |
| 111 | 5.24 | 0.2121 | 0.6233 | 1.2445 | 0.0081 | 0.252 |
| 112 | 5.24 | 0.1438 | 0.4184 | 0.8348 | 0.0263 | 0.358 |
| 113 | 5.26 | 0.1375 | 0.4035 | 0.8058 | 0.0113 | 0.384 |
| 114 | 5.32 | 0.1573 | 0.4684 | 0.9368 | 0.0094 | 0.333 |
| 115 | 5.32 | 0.1795 | 0.5219 | 1.0411 | 0.0107 | 0.299 |
| 116 | 5.43 | 0.1416 | 0.4190 | 0.8375 | 0.0141 | 0.367 |
| 117 | 5.44 | 0.1526 | 0.4413 | 0.8799 | 0.0154 | 0.348 |
| 118 | 5.46 | 0.1838 | 0.5414 | 1.0815 | 0.0151 | 0.286 |
| 119 | 5.54 | 0.1004 | 0.2923 | 0.5835 | 0.0124 | 0.522 |
| 120 | 5.56 | 0.1480 | 0.4305 | 0.8590 | 0.0138 | 0.358 |
| 121 | 5.59 | 0.1358 | 0.3909 | 0.7793 | 0.0160 | 0.391 |
| 122 | 5.61 | 0.1355 | 0.3909 | 0.7793 | 0.0092 | 0.398 |
| 123 | 5.70 | 0.1418 | 0.4202 | 0.8402 | 0.0150 | 0.366 |
| 124 | 5.71 | 0.1354 | 0.3994 | 0.7981 | 0.0117 | 0.387 |
| 125 | 5.81 | 0.1727 | 0.5012 | 0.9996 | 0.0143 | 0.309 |
| 126 | 5.81 | 0.0880 | 0.2578 | 0.5148 | 0.0135 | 0.587 |
| 127 | 5.89 | 0.0861 | 0.2450 | 0.4876 | 0.0204 | 0.600 |
| 128 | 5.91 | 0.1485 | 0.4165 | 0.8277 | 0.0264 | 0.359 |
| 129 | 5.95 | 0.1155 | 0.3318 | 0.6611 | 0.0168 | 0.456 |
| 130 | 5.97 | 0.1139 | 0.3227 | 0.6419 | 0.0143 | 0.472 |
| 131 | 6.01 | 0.1060 | 0.2987 | 0.5937 | 0.0089 | 0.517 |
| 132 | 6.05 | 0.1530 | 0.4402 | 0.8772 | 0.0107 | 0.353 |
| 133 | 6.21 | 0.1224 | 0.3434 | 0.6824 | 0.0102 | 0.450 |
| 134 | 6.23 | 0.1547 | 0.4273 | 0.8476 | 0.0095 | 0.364 |
| 135 | 6.23 | 0.1594 | 0.4503 | 0.8952 | 0.0121 | 0.344 |
| 136 | 6.32 | 0.2239 | 0.6340 | 1.2607 | 0.0055 | 0.249 |
| 137 | 6.55 | 0.2450 | 0.6705 | 1.3285 | 0.0085 | 0.234 |
| 138 | 6.56 | 0.2067 | 0.5698 | 1.1302 | 0.0067 | 0.276 |
| 139 | 6.61 | 0.2072 | 0.5591 | 1.1060 | 0.0074 | 0.281 |
| 140 | 6.71 | 0.2169 | 0.5952 | 1.1798 | 0.0288 | 0.255 |
| 141 | 6.76 | 0.2797 | 0.7697 | 1.5260 | 0.0096 | 0.204 |
| 142 | 7.05 | 0.2966 | 0.7790 | 1.5362 | 0.0074 | 0.202 |
| 143 | 7.20 | 0.2310 | 0.6203 | 1.2260 | 0.0216 | 0.248 |
| 144 | 7.23 | 0.2010 | 0.5423 | 1.0725 | 0.0302 | 0.278 |
| 145 | 9.96 | 0.0264 | 0.0690 | 0.1360 | 0.0505 | 1.33 |
| 146 | 9.97 | 0.0271 | 0.0704 | 0.1386 | 0.0618 | 1.20 |
| 147 | 10.01 | 0.0354 | 0.0899 | 0.1764 | the rule fails | none |
| 148 | 10.02 | 0.0381 | 0.0965 | 0.1894 | 0.1949 | 0.546 |
| 149 | 10.04 | 0.0310 | 0.0838 | 0.1658 | 0.0073 | 1.75 |
| 150 | 10.05 | 0.0291 | 0.0801 | 0.1589 | 0.1153 | 0.814 |
| 151 | 10.16 | 0.0250 | 0.0630 | 0.1236 | 0.0138 | 2.07 |
| 152 | 10.17 | 0.0263 | 0.0683 | 0.1345 | 0.1368 | 0.776 |
| 153 | 10.20 | 0.0296 | 0.0813 | 0.1612 | 0.1262 | 0.767 |
| 154 | 10.21 | 0.0310 | 0.0861 | 0.1710 | 0.0882 | 0.913 |
| 155 | 10.37 | 0.0457 | 0.1269 | 0.2519 | 0.0323 | 1.000 |
| 156 | 10.37 | 0.0483 | 0.1332 | 0.2641 | 0.0638 | 0.808 |
| 157 | 10.44 | 0.0273 | 0.0745 | 0.1475 | 0.0877 | 0.981 |
| 158 | 10.51 | 0.0191 | 0.0501 | 0.0987 | 0.0026 | 3.02 |
| 159 | 10.53 | 0.0303 | 0.0808 | 0.1596 | 0.1542 | 0.677 |
| 160 | 10.60 | 0.0234 | 0.0608 | 0.1195 | 0.1570 | 0.731 |
| 161 | 10.62 | 0.0221 | 0.0593 | 0.1171 | 0.0638 | 1.29 |
| 162 | 10.66 | 0.0259 | 0.0676 | 0.1330 | 0.0670 | 1.18 |
| 163 | 10.73 | 0.0367 | 0.1014 | 0.2008 | 0.1921 | 0.542 |
| 164 | 10.76 | 0.0328 | 0.0885 | 0.1749 | 0.2737 | 0.439 |
| 165 | 10.76 | 0.0324 | 0.0891 | 0.1764 | 0.0428 | 1.21 |
| 166 | 10.79 | 0.0272 | 0.0730 | 0.1441 | 0.1505 | 0.712 |
| 167 | 10.97 | 0.0342 | 0.0897 | 0.1765 | 0.6075 | 0.228 |
| 168 | 11.01 | 0.0338 | 0.0912 | 0.1802 | 0.1108 | 0.788 |

Over the whole mesh at 300 K, with the branches numbered by frequency and the means weighted by heat capacity:

| Branch | Mean THz | Heat capacity (kJ/(m³ K)) | Mean speed (km/s) | Mean width (THz) | Particle conductivity (mW/(m K)) |
| --- | --- | --- | --- | --- | --- |
| 1 | 0.28 | 8.5 | 0.994 | overdamped | 5.5 |
| 2 | 0.44 | 9.4 | 0.939 | 0.2343 | 4.3 |
| 3 | 0.55 | 9.4 | 0.731 | 0.2477 | 2.0 |
| 4 | 0.62 | 9.6 | 0.546 | 0.2472 | 1.2 |
| 5 | 0.68 | 9.6 | 0.532 | 0.1849 | 1.2 |
| 6 | 0.72 | 9.6 | 0.453 | 0.1613 | 0.9 |
| 7 | 0.77 | 9.6 | 0.421 | 0.1787 | 0.7 |
| 8 | 0.81 | 9.6 | 0.372 | 0.1550 | 0.6 |
| 9 | 0.86 | 9.6 | 0.333 | 0.1518 | 0.6 |
| 10 | 0.89 | 9.6 | 0.319 | 0.1748 | 0.4 |
| 11 | 0.93 | 9.6 | 0.370 | 0.1812 | 0.6 |
| 12 | 0.96 | 9.6 | 0.313 | 0.1699 | 0.4 |
| 13 | 0.99 | 9.6 | 0.289 | 0.1783 | 0.3 |
| 14 | 1.03 | 9.6 | 0.296 | 0.1863 | 0.3 |
| 15 | 1.06 | 9.6 | 0.283 | 0.2015 | 0.3 |
| 16 | 1.09 | 9.6 | 0.341 | 0.1838 | 0.5 |
| 17 | 1.13 | 9.5 | 0.331 | 0.1996 | 0.4 |
| 18 | 1.16 | 9.5 | 0.272 | 0.2129 | 0.2 |
| 19 | 1.19 | 9.5 | 0.309 | 0.2179 | 0.3 |
| 20 | 1.23 | 9.5 | 0.318 | 0.2488 | 0.2 |
| 21 | 1.25 | 9.5 | 0.236 | 0.2412 | 0.2 |
| 22 | 1.28 | 9.5 | 0.256 | 0.2396 | 0.2 |
| 23 | 1.31 | 9.5 | 0.301 | 0.2352 | 0.2 |
| 24 | 1.34 | 9.5 | 0.315 | 0.2481 | 0.3 |
| 25 | 1.38 | 9.5 | 0.286 | 0.2448 | 0.2 |
| 26 | 1.42 | 9.5 | 0.314 | 0.2622 | 0.3 |
| 27 | 1.46 | 9.5 | 0.266 | 0.2400 | 0.2 |
| 28 | 1.50 | 9.5 | 0.273 | 0.2205 | 0.2 |
| 29 | 1.54 | 9.5 | 0.290 | 0.2253 | 0.2 |
| 30 | 1.57 | 9.5 | 0.307 | 0.2315 | 0.3 |
| 31 | 1.60 | 9.5 | 0.266 | 0.2297 | 0.2 |
| 32 | 1.63 | 9.5 | 0.280 | 0.2301 | 0.2 |
| 33 | 1.66 | 9.5 | 0.276 | 0.2196 | 0.2 |
| 34 | 1.70 | 9.5 | 0.242 | 0.2256 | 0.2 |
| 35 | 1.73 | 9.5 | 0.276 | 0.2247 | 0.2 |
| 36 | 1.75 | 9.5 | 0.260 | 0.2296 | 0.2 |
| 37 | 1.79 | 9.5 | 0.252 | 0.2305 | 0.2 |
| 38 | 1.82 | 9.5 | 0.255 | 0.2286 | 0.2 |
| 39 | 1.86 | 9.5 | 0.310 | 0.2467 | 0.2 |
| 40 | 1.90 | 9.5 | 0.310 | 0.2612 | 0.2 |
| 41 | 1.94 | 9.5 | 0.299 | 0.2649 | 0.2 |
| 42 | 1.97 | 9.5 | 0.239 | 0.2665 | 0.1 |
| 43 | 2.01 | 9.5 | 0.274 | 0.2754 | 0.2 |
| 44 | 2.05 | 9.5 | 0.287 | 0.3361 | 0.2 |
| 45 | 2.08 | 9.5 | 0.351 | 0.2943 | 0.3 |
| 46 | 2.12 | 9.5 | 0.246 | 0.3187 | 0.1 |
| 47 | 2.15 | 9.5 | 0.256 | 0.3526 | 0.1 |
| 48 | 2.19 | 9.5 | 0.226 | 0.3109 | 0.1 |
| 49 | 2.21 | 9.5 | 0.254 | 0.3378 | 0.1 |
| 50 | 2.25 | 9.5 | 0.189 | 0.2737 | 0.1 |
| 51 | 2.28 | 9.5 | 0.245 | 0.2786 | 0.1 |
| 52 | 2.32 | 9.5 | 0.246 | 0.3081 | 0.1 |
| 53 | 2.35 | 9.5 | 0.236 | 0.3028 | 0.1 |
| 54 | 2.38 | 9.5 | 0.235 | 0.3222 | 0.1 |
| 55 | 2.41 | 9.5 | 0.237 | 0.3163 | 0.1 |
| 56 | 2.45 | 9.5 | 0.199 | 0.3040 | 0.1 |
| 57 | 2.48 | 9.5 | 0.216 | 0.2916 | 0.1 |
| 58 | 2.52 | 9.4 | 0.254 | 0.3290 | 0.1 |
| 59 | 2.56 | 9.4 | 0.242 | 0.3016 | 0.1 |
| 60 | 2.60 | 9.4 | 0.216 | 0.3495 | 0.1 |
| 61 | 2.63 | 9.4 | 0.246 | 0.3711 | 0.1 |
| 62 | 2.67 | 9.4 | 0.243 | 0.3452 | 0.1 |
| 63 | 2.70 | 9.4 | 0.262 | 0.3099 | 0.1 |
| 64 | 2.73 | 9.4 | 0.271 | 0.3095 | 0.1 |
| 65 | 2.77 | 9.4 | 0.231 | 0.3871 | 0.1 |
| 66 | 2.82 | 9.4 | 0.201 | 0.4144 | 0.1 |
| 67 | 2.86 | 9.4 | 0.211 | 0.4099 | 0.1 |
| 68 | 2.89 | 9.4 | 0.217 | 0.4447 | 0.1 |
| 69 | 2.93 | 9.4 | 0.224 | 0.4545 | 0.1 |
| 70 | 2.99 | 9.4 | 0.217 | 0.5327 | 0.1 |
| 71 | 3.06 | 9.4 | 0.215 | 0.4952 | 0.1 |
| 72 | 3.10 | 9.4 | 0.201 | 0.5517 | 0.0 |
| 73 | 3.15 | 9.4 | 0.202 | 0.5189 | 0.0 |
| 74 | 3.20 | 9.4 | 0.197 | 0.4938 | 0.0 |
| 75 | 3.25 | 9.4 | 0.272 | 0.5550 | 0.1 |
| 76 | 3.31 | 9.4 | 0.242 | 0.6166 | 0.1 |
| 77 | 3.36 | 9.3 | 0.269 | 0.6585 | 0.1 |
| 78 | 3.43 | 9.3 | 0.232 | 0.5880 | 0.1 |
| 79 | 3.49 | 9.3 | 0.306 | 0.7120 | 0.1 |
| 80 | 3.54 | 9.3 | 0.320 | 0.6813 | 0.1 |
| 81 | 3.63 | 9.3 | 0.290 | 0.7501 | 0.1 |
| 82 | 3.69 | 9.3 | 0.430 | 0.7787 | 0.2 |
| 83 | 3.85 | 9.3 | 0.268 | 0.5938 | 0.1 |
| 84 | 3.92 | 9.3 | 0.319 | 0.6050 | 0.1 |
| 85 | 4.05 | 9.2 | 0.254 | 0.6418 | 0.1 |
| 86 | 4.19 | 9.2 | 0.422 | 0.5584 | 0.2 |
| 87 | 4.23 | 9.2 | 0.378 | 0.6697 | 0.2 |
| 88 | 4.27 | 9.2 | 0.332 | 0.5788 | 0.1 |
| 89 | 4.31 | 9.2 | 0.305 | 0.4920 | 0.1 |
| 90 | 4.35 | 9.2 | 0.325 | 0.4289 | 0.2 |
| 91 | 4.38 | 9.2 | 0.192 | 0.4093 | 0.1 |
| 92 | 4.42 | 9.2 | 0.199 | 0.3884 | 0.1 |
| 93 | 4.46 | 9.2 | 0.276 | 0.5616 | 0.1 |
| 94 | 4.51 | 9.2 | 0.368 | 0.6039 | 0.2 |
| 95 | 4.55 | 9.2 | 0.311 | 0.5729 | 0.1 |
| 96 | 4.60 | 9.2 | 0.171 | 0.3891 | 0.0 |
| 97 | 4.63 | 9.1 | 0.234 | 0.4603 | 0.1 |
| 98 | 4.66 | 9.1 | 0.155 | 0.4572 | 0.0 |
| 99 | 4.69 | 9.1 | 0.193 | 0.4545 | 0.0 |
| 100 | 4.71 | 9.1 | 0.192 | 0.4616 | 0.0 |
| 101 | 4.76 | 9.1 | 0.295 | 0.5561 | 0.1 |
| 102 | 4.83 | 9.1 | 0.376 | 0.6730 | 0.1 |
| 103 | 4.89 | 9.1 | 0.385 | 0.6613 | 0.1 |
| 104 | 4.96 | 9.1 | 0.267 | 0.6340 | 0.1 |
| 105 | 5.00 | 9.1 | 0.387 | 0.6685 | 0.1 |
| 106 | 5.04 | 9.1 | 0.270 | 0.5551 | 0.1 |
| 107 | 5.09 | 9.1 | 0.291 | 0.5871 | 0.1 |
| 108 | 5.13 | 9.1 | 0.267 | 0.5559 | 0.1 |
| 109 | 5.16 | 9.0 | 0.243 | 0.5657 | 0.1 |
| 110 | 5.20 | 9.0 | 0.237 | 0.5137 | 0.1 |
| 111 | 5.24 | 9.0 | 0.224 | 0.4452 | 0.1 |
| 112 | 5.27 | 9.0 | 0.281 | 0.4723 | 0.1 |
| 113 | 5.31 | 9.0 | 0.234 | 0.4397 | 0.1 |
| 114 | 5.35 | 9.0 | 0.323 | 0.4630 | 0.1 |
| 115 | 5.40 | 9.0 | 0.350 | 0.4483 | 0.2 |
| 116 | 5.45 | 9.0 | 0.252 | 0.4165 | 0.1 |
| 117 | 5.48 | 9.0 | 0.231 | 0.4175 | 0.1 |
| 118 | 5.51 | 9.0 | 0.227 | 0.4061 | 0.1 |
| 119 | 5.54 | 9.0 | 0.236 | 0.3854 | 0.1 |
| 120 | 5.59 | 9.0 | 0.344 | 0.4373 | 0.1 |
| 121 | 5.63 | 9.0 | 0.302 | 0.3944 | 0.1 |
| 122 | 5.67 | 8.9 | 0.349 | 0.4080 | 0.2 |
| 123 | 5.72 | 8.9 | 0.249 | 0.3759 | 0.1 |
| 124 | 5.76 | 8.9 | 0.261 | 0.3836 | 0.1 |
| 125 | 5.80 | 8.9 | 0.266 | 0.3789 | 0.1 |
| 126 | 5.83 | 8.9 | 0.316 | 0.3623 | 0.2 |
| 127 | 5.87 | 8.9 | 0.270 | 0.3756 | 0.1 |
| 128 | 5.91 | 8.9 | 0.251 | 0.3845 | 0.1 |
| 129 | 5.94 | 8.9 | 0.206 | 0.3897 | 0.1 |
| 130 | 5.98 | 8.9 | 0.309 | 0.3899 | 0.2 |
| 131 | 6.04 | 8.9 | 0.290 | 0.4010 | 0.1 |
| 132 | 6.09 | 8.9 | 0.318 | 0.4202 | 0.2 |
| 133 | 6.18 | 8.8 | 0.404 | 0.4130 | 0.2 |
| 134 | 6.25 | 8.8 | 0.442 | 0.4284 | 0.3 |
| 135 | 6.33 | 8.8 | 0.437 | 0.4332 | 0.3 |
| 136 | 6.41 | 8.8 | 0.393 | 0.4938 | 0.2 |
| 137 | 6.49 | 8.8 | 0.318 | 0.5632 | 0.1 |
| 138 | 6.56 | 8.7 | 0.263 | 0.6437 | 0.1 |
| 139 | 6.64 | 8.7 | 0.318 | 0.6068 | 0.1 |
| 140 | 6.72 | 8.7 | 0.327 | 0.6463 | 0.1 |
| 141 | 6.81 | 8.7 | 0.424 | 0.7149 | 0.2 |
| 142 | 6.94 | 8.7 | 0.455 | 0.7333 | 0.1 |
| 143 | 7.06 | 8.6 | 0.543 | 0.6584 | 0.3 |
| 144 | 7.20 | 8.6 | 0.635 | 0.6473 | 0.4 |
| 145 | 9.98 | 7.8 | 0.061 | 0.5386 | 0.0 |
| 146 | 9.99 | 7.8 | 0.058 | 0.6075 | 0.0 |
| 147 | 10.01 | 7.8 | 0.051 | the rule fails | 0.0 |
| 148 | 10.01 | 7.8 | 0.050 | 0.7650 | 0.0 |
| 149 | 10.07 | 7.7 | 0.096 | 0.3941 | 0.0 |
| 150 | 10.08 | 7.7 | 0.108 | 0.3423 | 0.0 |
| 151 | 10.18 | 7.7 | 0.135 | 0.2145 | 0.0 |
| 152 | 10.20 | 7.7 | 0.142 | 0.2566 | 0.1 |
| 153 | 10.25 | 7.7 | 0.190 | 0.2412 | 0.1 |
| 154 | 10.27 | 7.7 | 0.180 | 0.2557 | 0.1 |
| 155 | 10.40 | 7.6 | 0.166 | 0.2531 | 0.1 |
| 156 | 10.41 | 7.6 | 0.224 | 0.2727 | 0.2 |
| 157 | 10.46 | 7.6 | 0.164 | 0.2400 | 0.1 |
| 158 | 10.49 | 7.6 | 0.142 | 0.2361 | 0.1 |
| 159 | 10.54 | 7.6 | 0.183 | 0.2097 | 0.1 |
| 160 | 10.58 | 7.6 | 0.276 | 0.1863 | 0.2 |
| 161 | 10.60 | 7.6 | 0.272 | 0.2026 | 0.2 |
| 162 | 10.64 | 7.6 | 0.163 | 0.2519 | 0.1 |
| 163 | 10.71 | 7.5 | 0.186 | 0.2023 | 0.1 |
| 164 | 10.75 | 7.5 | 0.126 | 0.2538 | 0.0 |
| 165 | 10.79 | 7.5 | 0.152 | 0.3203 | 0.0 |
| 166 | 10.83 | 7.5 | 0.198 | 0.2734 | 0.1 |
| 167 | 10.96 | 7.5 | 0.126 | 0.4257 | 0.0 |
| 168 | 10.98 | 7.4 | 0.117 | 0.4683 | 0.0 |

The heat capacity comes to 1.52 MJ/(m³ K), and the last column to 0.0390 W/(m K). The mean mode moves at 0.28 km/s. Weighted by the particle conductivity, the median speed is 0.60 km/s, the median lifetime 0.80 ps and the median mean free path 0.39 nm.

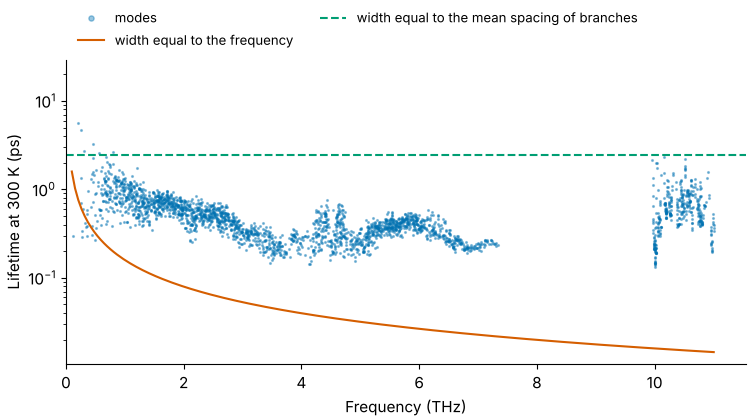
The lifetimes at 300 K of 2,500 modes of S39, picked at random from the mesh's distinct wave vectors. Modes below the dashed line overlap their neighbours, as do some above it where branches crowd. Below the solid line a mode would hardly oscillate, and 9 of those drawn lie there. The short lifetimes in flat branches from 10.0 THz up are probably artefacts of the rule for isotopes, which fails there.

#### The conductivity

Conductivities are in W/(m K). x, y and z are the Cartesian axes in which the conventional cell's unit vectors are a = (1.000, 0.000, 0.000), b = (0.076, 0.997, 0.000), c = (0.253, 0.270, 0.929).

| T (K) | xx | yy | zz | yz | xz | xy | Mean as particles | Mean between branches | Mean in total | Width ÷ frequency, capped at 100%, mean by heat capacity |
| --- | --- | --- | --- | --- | --- | --- | --- | --- | --- | --- |
| 50 | 0.296 | 0.367 | 0.263 | 0.024 | 0.012 | 0.034 | 0.186 | 0.123 | 0.309 | 2.8% |
| 100 | 0.296 | 0.364 | 0.276 | 0.007 | −0.001 | 0.024 | 0.103 | 0.209 | 0.312 | 4.9% |
| 150 | 0.300 | 0.373 | 0.288 | 0.001 | −0.006 | 0.021 | 0.073 | 0.247 | 0.320 | 6.9% |
| 200 | 0.300 | 0.375 | 0.295 | −0.001 | −0.008 | 0.020 | 0.056 | 0.267 | 0.323 | 8.8% |
| 300 | 0.298 | 0.375 | 0.302 | −0.003 | −0.009 | 0.019 | 0.039 | 0.286 | 0.325 | 12.6% |
| 400 | 0.296 | 0.372 | 0.307 | −0.004 | −0.009 | 0.018 | 0.030 | 0.295 | 0.325 | 16.4% |
| 500 | 0.294 | 0.369 | 0.311 | −0.004 | −0.009 | 0.017 | 0.024 | 0.300 | 0.325 | 20.2% |
| 600 | 0.293 | 0.366 | 0.314 | −0.004 | −0.009 | 0.016 | 0.020 | 0.304 | 0.324 | 24.0% |
| 750 | 0.291 | 0.362 | 0.317 | −0.004 | −0.008 | 0.015 | 0.016 | 0.307 | 0.323 | 29.6% |
| 900 | 0.289 | 0.359 | 0.319 | −0.004 | −0.008 | 0.014 | 0.014 | 0.309 | 0.322 | 35.1% |

At 300 K the principal values are 0.289, 0.306 and 0.379, and the terms between branches give 88% of the mean. From 300 to 600 K the mean goes as T to the power 0.00, where particles with a classical heat capacity would give −1. The value at 50 K hangs on few modes, and is the least sure.

With the heat capacity C, the mean conductivity gives the diffusivity κ/C, which sets how fast a change of temperature spreads, and the effusivity √(κC), which sets how much heat a surface takes up.

| T (K) | κ (W/(m K)) | C (MJ/(m³ K)) | Diffusivity (mm²/s) | Effusivity (W √s/(m² K)) |
| --- | --- | --- | --- | --- |
| 100 | 0.312 | 1.11 | 0.281 | 590 |
| 300 | 0.325 | 1.52 | 0.214 | 700 |
| 600 | 0.324 | 1.58 | 0.205 | 720 |

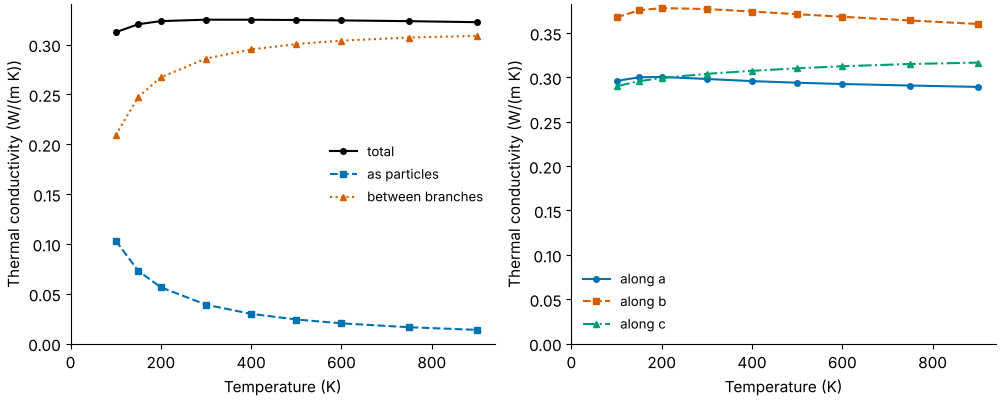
The lattice's thermal conductivity of S39, from the first run (on a mesh, with Lorentzian lines), as the mean over directions with its two parts (left), and in total along the conventional cell's axes (right).

#### Which phonons carry it

| Frequency (THz) | Particle conductivity at 300 K (mW/(m K)) |
| --- | --- |
| 0.00 to 0.55 | 10.9 |
| 0.55 to 1.10 | 8.8 |
| 1.10 to 1.65 | 4.0 |
| 1.65 to 2.20 | 3.0 |
| 2.20 to 2.75 | 1.8 |
| 2.75 to 3.30 | 0.7 |
| 3.30 to 3.86 | 0.6 |
| 3.86 to 4.41 | 1.1 |
| 4.41 to 4.96 | 1.1 |
| 4.96 to 5.51 | 1.3 |
| 5.51 to 6.06 | 1.7 |
| 6.06 to 6.61 | 1.3 |
| 6.61 to 7.16 | 0.9 |
| 7.16 to 7.71 | 0.2 |
| 7.71 to 8.26 | 0.0 |
| 8.26 to 8.81 | 0.0 |
| 8.81 to 9.36 | 0.0 |
| 9.36 to 9.91 | 0.0 |
| 9.91 to 10.47 | 0.6 |
| 10.47 to 11.02 | 1.0 |

| Mean free path up to (nm) | Share of the particle conductivity |
| --- | --- |
| 0.060 | 1.4% |
| 0.12 | 10.5% |
| 0.24 | 33.4% |
| 0.48 | 55.0% |
| 0.96 | 69.5% |
| 1.9 | 78.7% |
| 3.9 | 87.9% |
| 7.7 | 96.1% |

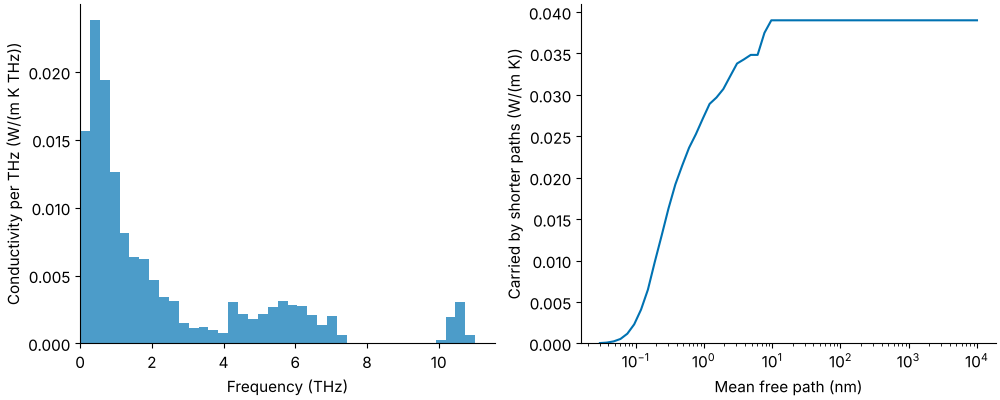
Which phonons of S39 carry the particle part of the conductivity at 300 K, by frequency (left) and accumulated over mean free path (right). Half of it comes from under 1.1 THz, and half from paths shorter than 0.39 nm.

Walls a distance L apart add a rate of about v/L to each mode. This is the mean conductivity with them, taking the terms between branches as unchanged, beside that of an isotopically pure crystal.

| T (K) | Large crystal | L = 10 nm | L = 30 nm | L = 100 nm | L = 1,000 nm | No isotopes |
| --- | --- | --- | --- | --- | --- | --- |
| 100 | 0.312 | 0.288 | 0.300 | 0.308 | 0.312 | 0.316 |
| 300 | 0.325 | 0.321 | 0.323 | 0.324 | 0.325 | 0.328 |
| 600 | 0.324 | 0.323 | 0.324 | 0.324 | 0.324 | 0.325 |

#### Convergence

At 300 K, as means over directions in W/(m K):

| Run | Wave vectors | Range of the constants (Å) | As particles | Between branches | Total |
| --- | --- | --- | --- | --- | --- |
| Main | 60 | 6.68 | 0.039 | 0.286 | 0.325 |
| Coarser mesh | 24 | 6.68 | 0.027 | 0.295 | 0.323 |
| Coarser mesh and shorter range | 24 | 5.48 | 0.029 | 0.292 | 0.321 |

The runs' differences give an error bar on the mean at 300 K. Where the finer mesh gives more, what a mesh misses is taken to go as its spacing.

| Source | Arithmetic | Change (W/(m K)) |
| --- | --- | --- |
| Mesh, carried on to an endless one | (0.325 − 0.323)/(∛(60/24) − 1) | 0.006 |
| Range of the constants | 0.321 − 0.323 | −0.002 |

The root of the sum of their squares is 0.006 W/(m K).

A finite mesh misses the longest sound waves, and relaxation times treat collisions that keep the crystal momentum as if they resisted the flow. Both tend to make the value too low, and leaving out four-phonon scattering and defects makes it too high.

### The polymorph's values

At 300 K the mean is 0.325 ± 0.006 W/(m K). That bar is the mean's alone, and covers the mesh and the range of the third-order constants, but those constants weren't tested against DFT for S39. It doesn't cover the harmonic supercell's size, four-phonon scattering, the shift of frequencies with temperature or defects, which may matter more.

At 300 K S39 conducts 0.298, 0.377 and 0.304 W/(m K) along its conventional axes a, b and c. Half of its particle part comes from mean free paths under 0.39 nm, and grains of 30 nm would bring the mean down to 0.323 W/(m K).

The formula for the coherence counts beating within one layer, chain or molecular unit as flow, even where no force joins that unit to the next. So it can overstate the conductivity across weak bonds, and with it the mean, which the bar doesn't cover. In S39 the modes' widths at 300 K average 13% of their frequencies, counting none as over 100%, and modes wider than their frequency hold 0.5% of the heat capacity. The theory takes the widths to be small, so the value is far rougher than its bar. With the force constants interpolated between the supercell's own wave vectors, S39 has imaginary modes down to 0.16i THz, which are left out of any sum that meets them. At q = (3/8, 1/8, 1/4) in the conventional cell's reciprocal axes, interpolation gives 0.16i THz, and a supercell that holds that wave vector gives 0.31 THz. So that mode is an artefact of the interpolation. In S39 40% of the rms force at 300 K isn't harmonic, so its values at that temperature and above are rough. No separate long-range electric term is added to the phonons, so the splitting of longitudinal from transverse optical modes is missing at Γ and rough near it. The values are for a perfect crystal, and assume that the phase survives at each temperature.

The terms between branches here have Lorentzian lines, which overstate the pairs of modes that lie far apart in frequency. A rough test took the modes as damped oscillators instead, with 16 wave vectors, a small supercell and the widths found before. At 300 K it lowers the mean conductivity of S39 by 12%, or 15% in the worst direction. So the values with Lorentzians are probably too high by about that much, which their bars don't cover.

Further known sources of error: the Lorentzian lines, which overstate the terms between branches.

